# Simulated properties of Ca9Ge4Kr5O27, polymorph S5

The nominal charges in Ca9Ge4Kr5O27 are Ca +2, Ge +4, Kr +4 and O -2. A structure search gave the polymorphs and their orderings their names. “The learned potential” is the interatomic potential of that search. Our DFT code, like VASP, is a plane-wave DFT code. These logs supplement a report on the compound, whose other calculations supply the inputs that aren't derived here.

S5, an ordered state, as relaxed in r²SCAN+rVV10 with no U, in fractional coordinates:
P1; a 5.775, b 8.292, c 17.585, α 102.3, β 96.6, γ 91.5
Ca 0.754 0.258 0.250
Ca 0.572 0.613 0.405
Ca 0.228 0.216 0.356
Ca 0.679 0.343 0.522
Ca 0.427 0.866 0.191
Ca 0.993 0.741 0.299
Ca 0.124 0.992 0.492
Ca 0.808 0.465 0.098
Ca 0.333 0.142 0.073
Ge 0.316 0.449 0.219
Ge 0.663 0.036 0.391
Ge 0.093 0.556 0.441
Ge 0.907 0.929 0.157
Kr 0.312 0.579 0.009
Kr 0.267 0.902 0.897
Kr 0.734 0.030 0.781
Kr 0.760 0.554 0.868
Kr 0.176 0.659 0.688
O 0.806 0.155 0.982
O 0.954 0.478 0.343
O 0.444 0.103 0.452
O 0.027 0.012 0.256
O 0.519 0.376 0.152
O 0.051 0.343 0.174
O 0.673 0.430 0.669
O 0.193 0.304 0.775
O 0.442 0.391 0.304
O 0.859 0.108 0.588
O 0.656 0.036 0.135
O 0.306 0.663 0.241
O 0.019 0.228 0.597
O 0.339 0.445 0.464
O 0.865 0.566 0.499
O 0.446 0.935 0.601
O 0.001 0.255 0.001
O 0.137 0.928 0.101
O 0.583 0.827 0.586
O 0.552 0.303 0.666
O 0.614 0.241 0.994
O 0.227 0.745 0.430
O 0.774 0.845 0.396
O 0.791 0.731 0.164
O 0.540 0.059 0.299
O 0.906 0.177 0.429
O 0.258 0.282 0.839
Ca has 5 to 7 O at 2.19–2.65 Å (uncounted ones from 2.73); Ge has 4 O at 1.74–1.80 Å; O–O contacts of 1.21–1.35 Å.
By those neighbours, the Ca polyhedra share corners, edges and faces with one another and form sheets; no two Ge share an anion; no two Kr share an anion. All the bonds between cations and anions together form isolated groups and sheets.

A calculation below may use another cell or other axes, or relax the structure again.

## Magnetism of Ca9Ge4Kr5O27, polymorph S5

These runs are our DFT code's, and start from VASP's structure. Unless another functional is named they are based on r²SCAN, with a Hubbard U where the polymorph has one.

These runs look for the magnetic ground state. They fix a Hubbard U, try several fillings of the open shells, and go on to compare spin orders where there are any to compare.

Starting structure, polymorph S5, as r²SCAN+rVV10 relaxed it
atoms  volume (Å³ an atom)
45     18.137

The state that goes on, after relaxation of the cell and atoms in r²SCAN+D4, polymorph S5
state    atoms  volume (Å³ an atom)  space group  E (eV)        gap (eV)  moments (μB)
start 1  45     18.702               P1           -64084.42554  0.564     O |m| 0.00 to 0.58

The primitive cell to which the supercells and wavevectors below refer, and its spins, polymorph S5
a =   5.7707  -0.0059  -0.0404  (Å; length 5.771)
b =  -0.2177   8.3069  -0.0286  (Å; length 8.310)
c =  -2.1413  -3.8716  17.5859  (Å; length 18.134)
element  fractional position   moment (μB)
O        0.8149 0.1586 0.9883  +0.31
O        0.6725 0.4184 0.6590  +0.50
O        0.1815 0.2909 0.7671  +0.58
O        0.8698 0.1014 0.5828  +0.41
O        0.4501 0.9270 0.5972  +0.53

The order that is called the lowest from here on, polymorph S5
uuuuuddddd in 200/010/001
By total energy a primitive cell, a run in another supercell lies below it, because the two supercells' parallel starts differ by more than its lead over that run. Its own supercell's parallel start ended with moments of other sizes, so that lead doesn't compare spin orders, and this order may not be the lowest.

Heisenberg fit, E = −Σ J s·s′ over pairs of unit spins within 11.25 Å, polymorph S5: 24 orders, rms energy 76.533 meV, rms miss of an order that is left out 11.518 meV
pair  distance (Å)  pairs a cell  J (meV)         error (meV)
O–O   2.78–2.78     1             50.706          1.836
O–O   3.42–3.42     1             9.407           1.834
O–O   3.82–3.92     3             2.223           0.896
O–O   4.08–4.14     3             0.565           0.927
O–O   4.65–4.75     2             -0.793          1.193
O–O   4.87–4.87     1             0.265           1.676
O–O   5.10–5.10     1             -0.955          1.627
O–O   5.65–5.77     6             -0.104          0.470
O–O   6.08–6.08     1             -1.083          1.261
O–O   6.45–6.52     2             not determined
O–O   6.66–6.72     2             not determined
O–O   7.05–7.22     3             not determined
O–O   7.32–7.36     2             not determined
O–O   7.55–7.72     3             not determined
O–O   7.87–7.87     1             not determined
O–O   8.09–8.27     5             not determined
O–O   8.30–8.44     9             not determined
O–O   8.54–8.54     1             not determined
O–O   8.88–8.99     4             not determined
O–O   9.27–9.44     5             not determined
O–O   9.60–9.74     3             not determined
O–O   9.97–10.10    10            not determined
O–O   10.22–10.40   12            not determined
O–O   10.45–10.60   4             not determined
O–O   10.67–10.83   3             not determined
O–O   10.88–10.96   2             not determined
O–O   11.14–11.21   3             not determined

The lowest order after its own relaxation in r²SCAN+D4, polymorph S5. A supercell has its own k-mesh, so this energy doesn't compare with the primitive cell's
state         atoms  volume (Å³ an atom)  space group  E (eV)        gap (eV)  moments (μB)
lowest order  90     18.702               P1           -128168.8472  0.578     O |m| 0.00 to 0.58
runs in which some moments turned over or changed size, to under a third, and which so ended in another state than they started in: this one



Our DFT code, the lowest of the runs with spin–orbit coupling, polymorph S5. Fully relativistic potentials give this energy a zero of its own
Magnetization: |M| = 0.0000 μB,  M = (-0.0000, +0.0000, +0.0000) μB
E sigma→0 (E₀):  -128121.012071 eV

Our DFT code, high-frequency dielectric response in HSE06, polymorph S5
The run left the spins that it started with, so it sets no share of exact exchange, and the final method is HSE06+D4.

On the structure relaxed in HSE06+D4, polymorph S5 (90 atoms, P1, 19.287 Å³ an atom). The gaps are between the points of a coarse k-mesh, and so are upper limits
method and order          E (eV)         gap (eV)  net moment (μB)  moments (μB)
HSE06+D4, lowest order    -127884.08189  1.598     6.0              O |m| 0.00 to 0.58
HSE06+D4, parallel spins  -127884.53372  1.991     8.0              O |m| 0.00 to 0.58
runs in which some moments turned over or changed size, to under a third, and which so ended in another state than they started in: the first row; the second row
runs in which an O₂ molecule lost its spin, a fault of convergence that leaves the energy too high and can make the gap far too small: the first row

The lowest order's own cell after that relaxation, and its moments over 0.3 μB, polymorph S5. Some moments had turned over or changed size by the relaxation before it, so this isn't the order that the runs started in
a =   0.2170  -8.2756   0.0611  (Å; length 8.279)
b = -11.5413   0.0112   0.2926  (Å; length 11.545)
c =   2.4595   3.9321 -18.2686  (Å; length 18.848)
element  fractional position   moment (μB)
O        0.8436 0.1022 0.0025  -0.31
O        0.5807 0.2037 0.3573  +0.52
O        0.7006 0.4455 0.2388  +0.56
O        0.7720 0.4573 0.4225  -0.32
O        0.0787 0.2635 0.4038  +0.53
O        0.1781 0.1911 0.4096  +0.58
O        0.6693 0.2230 0.3179  +0.58
O        0.6978 0.4080 0.1760  +0.55
O        0.8436 0.6022 0.0025  +0.31
O        0.5807 0.7037 0.3573  -0.52
O        0.7006 0.9455 0.2388  -0.56
O        0.7720 0.9573 0.4225  +0.32
O        0.0787 0.7635 0.4038  -0.53
O        0.1781 0.6911 0.4097  -0.58
O        0.6693 0.7230 0.3179  -0.58
O        0.6978 0.9080 0.1759  -0.55

Our DFT code, HSE06+D4, polymorph S5: the lowest order once more, with slower mixing and whole bands filled, since none of the final hybrid runs ended in it. It is on the structure that r²SCAN+D4 relaxed, at 500 eV and on a 2×1×1 k-mesh
Crystal: 90 atoms, lattice volume = 1683.185 Å³
Magnetization: 0.0000 μB (348.0000 up, 348.0000 down)
Absolute magnetization: 16.7625 μB (∫|ρ↑−ρ↓|, with the PAW one-centre terms)
E sigma→0 (E₀):  -127884.071549 eV
gap on that mesh (eV): 1.517
element  moment in r²SCAN (μB)  in HSE06 (μB)
O        -0.31                  -0.32
O        +0.49                  +0.51
O        +0.58                  +0.57
O        +0.41                  +0.37
O        -0.40                  -0.37
O        +0.53                  +0.54
O        +0.58                  +0.59
O        +0.56                  +0.58
O        +0.57                  +0.56
O        +0.31                  +0.32
O        -0.49                  -0.51
O        -0.58                  -0.57
O        -0.41                  -0.37
O        +0.40                  +0.37
O        -0.53                  -0.54
O        -0.58                  -0.59
O        -0.56                  -0.58
O        -0.57                  -0.56
the r²SCAN+D4 relaxation, whose moments this run starts from, had already left that order, so this isn't a run of the lowest order itself

### Limits

An order is the lowest only among the collinear ones that were tried, and on the one state of the open shells that they started from. Any temperature is for classical spins with fitted couplings. For an open f shell that isn't half filled, those leave out the shell's large anisotropy, and the temperature is no prediction.

## Charges and bonding of Ca9Ge4Kr5O27 in polymorph S5

It is one ordered structure, in space group P1.

Bader's analysis divides space at the surfaces across which the electron density has no gradient, so that each nucleus has a basin. The basins were found in the density of all electrons, rebuilt from the projector-augmented waves, with the weights of Yu and Trinkle in critic2. The smooth valence density was then added up in them, since a grid can't resolve the cusps at the nuclei.

The cell has 45 atoms, and these vectors in Å, which fix the axes x, y and z and all fractional coordinates: a₁ = (5.7746, -0.0008, -0.0008); a₂ = (-0.2106, 8.2893, 0.0029); a₃ = (-2.0292, -3.7977, 17.0500). The density is that of r²SCAN+rVV10 in VASP at 600 eV, on a 3×2×1 mesh of k-points, and is tabulated on a grid of 90×120×256 points. No Hubbard U is added. The spins are in the lowest collinear order that was found for a cell of 45 atoms, with opposed sublattices.

```
       N       E                     dE             d eps       ncg     rms          rms(c)
DAV:   1    -0.457631741599E+03   -0.45763E+03   -0.37218E-04  3429   0.968E-02    0.272E-02
DAV:   2    -0.457631744433E+03   -0.28333E-05   -0.50223E-05  2790   0.499E-02    0.243E-02
DAV:   3    -0.457631742639E+03    0.17935E-05   -0.26277E-05  2808   0.303E-02    0.190E-02
DAV:   4    -0.457631739973E+03    0.26658E-05   -0.22760E-05  2763   0.285E-02    0.129E-02
DAV:   5    -0.457631740854E+03   -0.88045E-06   -0.95329E-06  2700   0.194E-02
   1 F= -.45763174E+03 E0= -.45763174E+03  d E =-.176350E-36  mag=    -2.0000
```

This is critic2's table, with the atoms in order of atomic number. Volumes are in bohr³, each of 0.14818 Å³. The last column has the valence electrons in each basin, and the columns cp, ncp and mult, which label the sites, aren't used. Nor are Pop and Lap, the sums of the whole density and its Laplacian, which the cusps spoil.

```
* Integrated atomic properties
# Integrable properties 1 to 4
# Id   cp   ncp   Name  Z   mult     Volume            Pop             Lap          electrons
  1    1    1      O    8   --   9.08618857E+01  7.86895929E+00 -4.42898389E-02  5.92233725E+00
  2    2    2      O    8   --   1.05769247E+02  9.38073442E+00 -5.44941143E-01  7.40427219E+00
  3    3    3      O    8   --   1.10644248E+02  9.38336151E+00 -2.55422951E-01  7.38008115E+00
  4    4    4      O    8   --   1.08242446E+02  9.35262967E+00 -6.15851136E-02  7.40252280E+00
  5    5    5      O    8   --   1.03275811E+02  9.42716155E+00  1.73442752E-02  7.39343620E+00
  6    6    6      O    8   --   1.12758275E+02  9.33639425E+00 -5.43964302E-01  7.37271590E+00
  7    7    7      O    8   --   1.16443246E+02  8.07880938E+00  1.18328875E-01  6.13123486E+00
  8    8    8      O    8   --   1.27400535E+02  7.95246666E+00  2.35946016E-01  5.99970880E+00
  9    9    9      O    8   --   9.73449447E+01  9.41709610E+00  1.32246813E-01  7.37909993E+00
  10   10   10     O    8   --   1.09799589E+02  8.30890926E+00 -4.66946957E-01  6.32901947E+00
  11   11   11     O    8   --   1.19716986E+02  9.34412107E+00 -1.80294810E-01  7.37332628E+00
  12   12   12     O    8   --   1.17427182E+02  9.33400922E+00  7.77655809E-01  7.38949740E+00
  13   13   13     O    8   --   1.12193623E+02  8.29731839E+00  2.82216723E-01  6.31014728E+00
  14   14   14     O    8   --   1.21178114E+02  9.33296825E+00  2.06207147E-01  7.36822030E+00
  15   15   15     O    8   --   1.29042926E+02  9.35216244E+00  2.99760505E-01  7.33780345E+00
  16   16   16     O    8   --   1.10462632E+02  8.12890463E+00 -6.80094881E-02  6.08610449E+00
  17   17   17     O    8   --   1.08365898E+02  8.46031911E+00 -7.00068576E-02  6.47105832E+00
  18   18   18     O    8   --   1.34279116E+02  9.32870034E+00 -2.64747395E-02  7.35433847E+00
  19   19   19     O    8   --   1.16390160E+02  7.97224079E+00 -1.31450319E-01  5.98313998E+00
  20   20   20     O    8   --   1.09936991E+02  8.01547281E+00 -9.97376994E-02  6.06229781E+00
  21   21   21     O    8   --   1.05965055E+02  8.46949849E+00  5.53126814E-01  6.47979780E+00
  22   22   22     O    8   --   1.08117037E+02  9.35716539E+00  1.31898990E-01  7.38249719E+00
  23   23   23     O    8   --   1.09721494E+02  9.33202164E+00  6.39528250E-02  7.38318707E+00
  24   24   24     O    8   --   1.24642249E+02  9.41479249E+00  1.31170123E-01  7.40590064E+00
  25   25   25     O    8   --   1.01120503E+02  9.34795231E+00 -1.05189894E-02  7.37207550E+00
  26   26   26     O    8   --   1.04645368E+02  9.38330027E+00  1.03901070E-01  7.38549336E+00
  27   27   27     O    8   --   1.18672081E+02  8.08130274E+00  3.29463746E-02  6.01931529E+00
  28   28   28     Ca   20  --   7.94713056E+01  2.20817121E+01 -1.38949865E-01  8.40677908E+00
  29   29   29     Ca   20  --   8.25410907E+01  1.75363980E+01 -1.09419906E-01  8.41380776E+00
  30   30   30     Ca   20  --   7.88362742E+01  1.83769415E+01  1.60355643E-01  8.41670149E+00
  31   31   31     Ca   20  --   8.73231296E+01  1.80605795E+01  4.45248297E-01  8.37678695E+00
  32   32   32     Ca   20  --   8.28114160E+01  1.85544563E+01  1.11696100E-01  8.42261110E+00
  33   33   33     Ca   20  --   8.68380176E+01  1.79603656E+01  2.36090448E-01  8.40224953E+00
  34   34   34     Ca   20  --   8.91054484E+01  2.19483386E+01  7.25746856E-02  8.38473493E+00
  35   35   35     Ca   20  --   9.33154868E+01  1.89061177E+01 -8.90212428E-02  8.39280027E+00
  36   36   36     Ca   20  --   8.79551383E+01  2.02037342E+01 -7.58098949E-03  8.37194904E+00
  37   37   37     Ge   32  --   5.45274664E+01  2.88849627E+01 -3.97133523E-01  1.16165876E+01
  38   38   38     Ge   32  --   5.49645889E+01  2.84925457E+01  9.90388056E-02  1.16401131E+01
  39   39   39     Ge   32  --   5.75080002E+01  2.89117655E+01 -2.45718423E-01  1.16635909E+01
  40   40   40     Ge   32  --   5.99077034E+01  2.81879276E+01 -1.28594908E-02  1.16579349E+01
  41   41   41     Kr   36  --   2.54126022E+02  3.49443613E+01 -7.79716320E-01  7.99911294E+00
  42   42   42     Kr   36  --   2.86092844E+02  3.53603389E+01  1.51068155E-01  7.99154052E+00
  43   43   43     Kr   36  --   3.05775656E+02  3.57742907E+01  4.25667695E-01  7.98345713E+00
  44   44   44     Kr   36  --   3.18206421E+02  3.44587416E+01 -3.99789913E-02  7.99088935E+00
  45   45   45     Kr   36  --   3.14172458E+02  4.35824384E+01 -4.64420229E-01  7.98972448E+00
------------------------------------------------------------------------------------------------
  Sum                            5.50789611E+03  7.11684788E+02  9.87127047E-12  3.48000000E+02
```

critic2 took 6.5 s, reading the grids included, with 16 threads (Intel(R) Xeon(R) Processor).

The basins hold 348.000 of the cell's 348 valence electrons, and fill 816.19 of its 816.19 Å³. An atom's charge is the valence count that the calculation gives it, less the electrons N in its basin. Its radius is that of a sphere of the basin's volume.

The moments are sums of VASP's spin density in soft-edged spheres round the atoms, as large as can be without overlapping (radii O 0.55 Å). They miss the spin between the spheres, so they can lie below VASP's projected moments.

| Site | Atoms | Fractional position | Valence | N | Charge (e) | Volume (Å³) | Radius (Å) | Moment in a sphere (μB) |
| --- | --- | --- | --- | --- | --- | --- | --- | --- |
| Ca1 | 1 | 0.754 0.258 0.250 | 10 | 8.407 | +1.593 | 11.78 | 1.41 | 0.00 |
| Ca2 | 1 | 0.572 0.613 0.405 | 10 | 8.414 | +1.586 | 12.23 | 1.43 | 0.00 |
| Ca3 | 1 | 0.228 0.216 0.356 | 10 | 8.417 | +1.583 | 11.68 | 1.41 | 0.00 |
| Ca4 | 1 | 0.679 0.343 0.522 | 10 | 8.377 | +1.623 | 12.94 | 1.46 | 0.00 |
| Ca5 | 1 | 0.427 0.866 0.191 | 10 | 8.423 | +1.577 | 12.27 | 1.43 | 0.00 |
| Ca6 | 1 | 0.993 0.741 0.299 | 10 | 8.402 | +1.598 | 12.87 | 1.45 | 0.00 |
| Ca7 | 1 | 0.124 0.992 0.492 | 10 | 8.385 | +1.615 | 13.20 | 1.47 | 0.00 |
| Ca8 | 1 | 0.808 0.465 0.098 | 10 | 8.393 | +1.607 | 13.83 | 1.49 | 0.00 |
| Ca9 | 1 | 0.333 0.142 0.073 | 10 | 8.372 | +1.628 | 13.03 | 1.46 | 0.00 |
| Ge1 | 1 | 0.316 0.449 0.219 | 14 | 11.617 | +2.383 | 8.08 | 1.24 | 0.00 |
| Ge2 | 1 | 0.663 0.036 0.391 | 14 | 11.640 | +2.360 | 8.14 | 1.25 | 0.00 |
| Ge3 | 1 | 0.093 0.556 0.441 | 14 | 11.664 | +2.336 | 8.52 | 1.27 | 0.00 |
| Ge4 | 1 | 0.907 0.929 0.157 | 14 | 11.658 | +2.342 | 8.88 | 1.28 | 0.00 |
| Kr1 | 1 | 0.312 0.579 0.009 | 8 | 7.999 | +0.001 | 37.66 | 2.08 | 0.00 |
| Kr2 | 1 | 0.267 0.902 0.897 | 8 | 7.992 | +0.008 | 42.39 | 2.16 | 0.00 |
| Kr3 | 1 | 0.734 0.030 0.781 | 8 | 7.984 | +0.016 | 45.31 | 2.21 | 0.00 |
| Kr4 | 1 | 0.760 0.554 0.868 | 8 | 7.991 | +0.009 | 47.15 | 2.24 | 0.00 |
| Kr5 | 1 | 0.176 0.659 0.688 | 8 | 7.990 | +0.010 | 46.56 | 2.23 | 0.00 |
| O1 | 1 | 0.806 0.155 0.982 | 6 | 5.922 | +0.078 | 13.46 | 1.48 | +0.28 |
| O2 | 1 | 0.954 0.478 0.343 | 6 | 7.404 | -1.404 | 15.67 | 1.55 | 0.00 |
| O3 | 1 | 0.444 0.103 0.452 | 6 | 7.380 | -1.380 | 16.40 | 1.58 | -0.01 |
| O4 | 1 | 0.027 0.012 0.256 | 6 | 7.402 | -1.402 | 16.04 | 1.56 | 0.00 |
| O5 | 1 | 0.519 0.376 0.152 | 6 | 7.393 | -1.393 | 15.30 | 1.54 | 0.00 |
| O6 | 1 | 0.051 0.343 0.174 | 6 | 7.373 | -1.373 | 16.71 | 1.59 | +0.01 |
| O7 | 1 | 0.673 0.430 0.669 | 6 | 6.131 | -0.131 | 17.26 | 1.60 | -0.50 |
| O8 | 1 | 0.193 0.304 0.775 | 6 | 6.000 | 0.000 | 18.88 | 1.65 | +0.58 |
| O9 | 1 | 0.442 0.391 0.304 | 6 | 7.379 | -1.379 | 14.43 | 1.51 | 0.00 |
| O10 | 1 | 0.859 0.108 0.588 | 6 | 6.329 | -0.329 | 16.27 | 1.57 | -0.36 |
| O11 | 1 | 0.656 0.036 0.135 | 6 | 7.373 | -1.373 | 17.74 | 1.62 | 0.00 |
| O12 | 1 | 0.306 0.663 0.241 | 6 | 7.389 | -1.389 | 17.40 | 1.61 | 0.00 |
| O13 | 1 | 0.019 0.228 0.597 | 6 | 6.310 | -0.310 | 16.63 | 1.58 | -0.37 |
| O14 | 1 | 0.339 0.445 0.464 | 6 | 7.368 | -1.368 | 17.96 | 1.62 | 0.00 |
| O15 | 1 | 0.865 0.566 0.499 | 6 | 7.338 | -1.338 | 19.12 | 1.66 | 0.00 |
| O16 | 1 | 0.446 0.935 0.601 | 6 | 6.086 | -0.086 | 16.37 | 1.58 | -0.54 |
| O17 | 1 | 0.001 0.255 0.001 | 6 | 6.471 | -0.471 | 16.06 | 1.57 | +0.16 |
| O18 | 1 | 0.137 0.928 0.101 | 6 | 7.354 | -1.354 | 19.90 | 1.68 | 0.00 |
| O19 | 1 | 0.583 0.827 0.586 | 6 | 5.983 | +0.017 | 17.25 | 1.60 | -0.59 |
| O20 | 1 | 0.552 0.303 0.666 | 6 | 6.062 | -0.062 | 16.29 | 1.57 | -0.55 |
| O21 | 1 | 0.614 0.241 0.994 | 6 | 6.480 | -0.480 | 15.70 | 1.55 | +0.15 |
| O22 | 1 | 0.227 0.745 0.430 | 6 | 7.383 | -1.383 | 16.02 | 1.56 | 0.00 |
| O23 | 1 | 0.774 0.845 0.396 | 6 | 7.383 | -1.383 | 16.26 | 1.57 | 0.00 |
| O24 | 1 | 0.791 0.731 0.164 | 6 | 7.406 | -1.406 | 18.47 | 1.64 | 0.00 |
| O25 | 1 | 0.540 0.059 0.299 | 6 | 7.372 | -1.372 | 14.98 | 1.53 | 0.00 |
| O26 | 1 | 0.906 0.176 0.429 | 6 | 7.386 | -1.386 | 15.51 | 1.55 | 0.00 |
| O27 | 1 | 0.258 0.282 0.839 | 6 | 6.019 | -0.019 | 17.59 | 1.61 | +0.58 |

For an error bar the charges were found again in r²SCAN with lighter settings: 500 eV, a 2×1×1 mesh, a grid of 72×100×216 points and no rVV10.

```
* Integrated atomic properties
# Integrable properties 1 to 4
# Id   cp   ncp   Name  Z   mult     Volume            Pop             Lap          electrons
  1    1    1      O    8   --   9.08018494E+01  7.92282205E+00  8.74948233E-01  5.92107737E+00
  2    2    2      O    8   --   1.05665060E+02  9.43134675E+00 -2.56860087E-01  7.40324439E+00
  3    3    3      O    8   --   1.10385410E+02  9.37874911E+00  1.20179930E-01  7.37866845E+00
  4    4    4      O    8   --   1.08129241E+02  9.41795418E+00 -1.14392958E+00  7.40063217E+00
  5    5    5      O    8   --   1.03137589E+02  9.34597786E+00  2.02345459E-02  7.39254642E+00
  6    6    6      O    8   --   1.12495199E+02  9.29102304E+00 -3.79185225E-01  7.37029624E+00
  7    7    7      O    8   --   1.16403417E+02  8.07509943E+00  2.02055475E-02  6.13184070E+00
  8    8    8      O    8   --   1.27391351E+02  7.94566404E+00 -1.95403568E-01  5.99981025E+00
  9    9    9      O    8   --   9.71155458E+01  9.36909815E+00 -1.48747222E-01  7.37767309E+00
  10   10   10     O    8   --   1.09727818E+02  8.49422874E+00  1.92335262E+00  6.32665766E+00
  11   11   11     O    8   --   1.19460243E+02  9.34856373E+00  1.31821853E-01  7.37262617E+00
  12   12   12     O    8   --   1.17285088E+02  9.50782176E+00  5.18388309E-02  7.38745144E+00
  13   13   13     O    8   --   1.12046881E+02  8.31901856E+00  1.12995052E-02  6.31107692E+00
  14   14   14     O    8   --   1.20950677E+02  9.28246112E+00  2.09080520E-01  7.36800096E+00
  15   15   15     O    8   --   1.28955282E+02  9.28354917E+00 -7.30964889E-02  7.33702152E+00
  16   16   16     O    8   --   1.10279477E+02  8.04370276E+00 -1.17623383E-01  6.08179029E+00
  17   17   17     O    8   --   1.08098702E+02  8.45215225E+00 -3.33193759E-02  6.47089099E+00
  18   18   18     O    8   --   1.34280267E+02  9.46017556E+00 -5.08211557E-01  7.35328562E+00
  19   19   19     O    8   --   1.16415444E+02  8.00198829E+00  1.52303554E-01  5.98718952E+00
  20   20   20     O    8   --   1.09866751E+02  8.03695887E+00 -1.99696469E-01  6.06153185E+00
  21   21   21     O    8   --   1.05645337E+02  8.57329916E+00 -2.54339136E-01  6.47959831E+00
  22   22   22     O    8   --   1.08049010E+02  9.31639783E+00  3.73856633E-02  7.38190173E+00
  23   23   23     O    8   --   1.09481410E+02  9.30046853E+00  1.36866949E-01  7.38153136E+00
  24   24   24     O    8   --   1.24124708E+02  9.47479848E+00 -1.17639161E+00  7.40411420E+00
  25   25   25     O    8   --   1.00992251E+02  9.41066163E+00 -1.37834666E-01  7.36991612E+00
  26   26   26     O    8   --   1.04530772E+02  9.35549075E+00  1.81932456E-01  7.38406436E+00
  27   27   27     O    8   --   1.18927652E+02  7.96132669E+00 -3.71566733E-01  6.01957955E+00
  28   28   28     Ca   20  --   7.97056839E+01  1.88295439E+01  2.52368877E-01  8.40774504E+00
  29   29   29     Ca   20  --   8.25504628E+01  1.81354677E+01 -2.85066221E-01  8.41288925E+00
  30   30   30     Ca   20  --   7.90559206E+01  1.75513164E+01 -9.73370796E-02  8.41733046E+00
  31   31   31     Ca   20  --   8.76862089E+01  1.77491594E+01 -1.59617540E-01  8.37773034E+00
  32   32   32     Ca   20  --   8.28860327E+01  1.75680461E+01 -3.13182219E-01  8.42240419E+00
  33   33   33     Ca   20  --   8.73185169E+01  1.76545415E+01  5.64951889E-01  8.40378019E+00
  34   34   34     Ca   20  --   8.91591833E+01  1.86802596E+01 -2.84350781E-02  8.38475231E+00
  35   35   35     Ca   20  --   9.34947330E+01  1.76660639E+01  1.82057341E-01  8.39251415E+00
  36   36   36     Ca   20  --   8.82759421E+01  1.96593018E+01  1.05261649E-01  8.37268485E+00
  37   37   37     Ge   32  --   5.47267954E+01  2.86192634E+01 -4.09489794E-01  1.16232189E+01
  38   38   38     Ge   32  --   5.51032464E+01  2.80924891E+01  2.09073836E-01  1.16456277E+01
  39   39   39     Ge   32  --   5.73318106E+01  2.80606920E+01  2.05936693E-01  1.16670586E+01
  40   40   40     Ge   32  --   5.96148393E+01  3.09591116E+01  1.32685866E+00  1.16630424E+01
  41   41   41     Kr   36  --   2.54398265E+02  3.46029326E+01  4.84441038E-01  7.99851044E+00
  42   42   42     Kr   36  --   2.86119816E+02  3.53821052E+01  1.07153779E+00  7.99127051E+00
  43   43   43     Kr   36  --   3.06053893E+02  3.79832165E+01 -1.47427845E+00  7.98405164E+00
  44   44   44     Kr   36  --   3.18033251E+02  3.43545580E+01 -8.36727756E-01  7.99080605E+00
  45   45   45     Kr   36  --   3.14698457E+02  3.45432113E+01  3.03130653E-01  7.99007176E+00
  46    --   --    ??   --  --   1.08313182E-01  1.18928360E-04  3.01169699E-02  1.18905166E-04
  47    --   --    ??   --  --   2.14115244E-01  1.24176186E-04  3.78410844E-02  1.24163174E-04
  48    --   --    ??   --  --   3.73517855E-01  1.60149644E-04 -2.70668409E-02  1.60187651E-04
  49    --   --    ??   --  --   3.44677987E-01  8.75743545E-05 -1.76206076E-02  8.75594432E-05
------------------------------------------------------------------------------------------------
  Sum                            5.50789611E+03  6.95892569E+02 -6.09881243E-12  3.47999997E+02
```

critic2 took 4.3 s, reading the grids included, with 16 threads (AMD EPYC).

Then they were found with those settings in the hybrid HSE06.

```
       N       E                     dE             d eps       ncg     rms          rms(c)
DAV:   1    -0.356738172721E+03   -0.35674E+03   -0.52872E+00  2536   0.211E+01    0.547E+00
DAV:   2    -0.356861414993E+03   -0.12324E+00   -0.84116E-01  2376   0.412E+00    0.274E+00
DAV:   3    -0.356849543175E+03    0.11872E-01   -0.10565E-01  2616   0.159E+00    0.203E+00
DAV:   4    -0.356835926324E+03    0.13617E-01   -0.38021E-02  2120   0.749E-01    0.143E+00
DAV:   5    -0.356832118128E+03    0.38082E-02   -0.21133E-02  1536   0.387E-01    0.104E+00
DAV:   6    -0.356831822030E+03    0.29610E-03   -0.12659E-02  1272   0.258E-01    0.795E-01
DAV:   7    -0.356831831721E+03   -0.96915E-05   -0.71545E-03  1240   0.254E-01    0.610E-01
DAV:   8    -0.356831483848E+03    0.34787E-03   -0.43949E-03  1432   0.244E-01    0.453E-01
DAV:   9    -0.356831110185E+03    0.37366E-03   -0.20807E-03  1288   0.220E-01    0.317E-01
DAV:  10    -0.356830911534E+03    0.19865E-03   -0.12475E-03  1096   0.175E-01    0.223E-01
DAV:  11    -0.356830833673E+03    0.77861E-04   -0.64088E-04   920   0.144E-01    0.153E-01
DAV:  12    -0.356830781715E+03    0.51957E-04   -0.44363E-04   832   0.117E-01    0.117E-01
DAV:  13    -0.356830714945E+03    0.66770E-04   -0.27746E-04   832   0.112E-01    0.841E-02
DAV:  14    -0.356830637798E+03    0.77147E-04   -0.20600E-04   832   0.931E-02
   1 F= -.35683064E+03 E0= -.35683064E+03  d E =-.117584E-12  mag=    -2.0000
```

```
* Integrated atomic properties
# Integrable properties 1 to 4
# Id   cp   ncp   Name  Z   mult     Volume            Pop             Lap          electrons
  1    1    1      O    8   --   9.09256540E+01  7.92516805E+00  9.07003065E-01  5.92384239E+00
  2    2    2      O    8   --   1.06037119E+02  9.44882639E+00 -2.45152448E-01  7.41958208E+00
  3    3    3      O    8   --   1.10689151E+02  9.39758561E+00  1.31428387E-01  7.39636527E+00
  4    4    4      O    8   --   1.08489980E+02  9.43420902E+00 -1.12565877E+00  7.41599740E+00
  5    5    5      O    8   --   1.03452487E+02  9.36424054E+00 -2.95100698E-03  7.41030379E+00
  6    6    6      O    8   --   1.12959626E+02  9.31049129E+00 -3.52119531E-01  7.38909583E+00
  7    7    7      O    8   --   1.15479448E+02  8.04461662E+00  1.40440482E-02  6.10284690E+00
  8    8    8      O    8   --   1.27627836E+02  7.94558054E+00 -2.16336929E-01  6.00078125E+00
  9    9    9      O    8   --   9.74189356E+01  9.38561525E+00 -1.32555473E-01  7.39331866E+00
  10   10   10     O    8   --   1.11314134E+02  8.54146833E+00  2.18356929E+00  6.37267626E+00
  11   11   11     O    8   --   1.19750259E+02  9.36607565E+00  1.05131617E-01  7.38969069E+00
  12   12   12     O    8   --   1.17683706E+02  9.52394191E+00  5.95051731E-02  7.40288781E+00
  13   13   13     O    8   --   1.13635142E+02  8.36585156E+00  2.85832720E-02  6.35656540E+00
  14   14   14     O    8   --   1.21236709E+02  9.30114273E+00  2.03646604E-01  7.38564267E+00
  15   15   15     O    8   --   1.29284677E+02  9.30377998E+00 -6.04555935E-02  7.35636092E+00
  16   16   16     O    8   --   1.09915384E+02  8.02962109E+00 -2.07003313E-01  6.06856494E+00
  17   17   17     O    8   --   1.08036380E+02  8.45045143E+00 -3.15012163E-02  6.46975841E+00
  18   18   18     O    8   --   1.34661343E+02  9.47828015E+00 -5.21486344E-01  7.37117003E+00
  19   19   19     O    8   --   1.16080945E+02  7.98578231E+00  1.25687733E-01  5.97195042E+00
  20   20   20     O    8   --   1.08672463E+02  7.99833103E+00 -1.72056992E-01  6.02439969E+00
  21   21   21     O    8   --   1.05640944E+02  8.57377999E+00 -2.63073703E-01  6.48065998E+00
  22   22   22     O    8   --   1.08376221E+02  9.33379346E+00  2.60888769E-02  7.39830472E+00
  23   23   23     O    8   --   1.09745943E+02  9.31686147E+00  9.80562450E-02  7.39679744E+00
  24   24   24     O    8   --   1.24352237E+02  9.49014234E+00 -1.13065089E+00  7.41905206E+00
  25   25   25     O    8   --   1.01362168E+02  9.42866859E+00 -1.09226441E-01  7.38686012E+00
  26   26   26     O    8   --   1.04866204E+02  9.37273546E+00  1.98429060E-01  7.40007295E+00
  27   27   27     O    8   --   1.19034183E+02  7.96058974E+00 -3.76423056E-01  6.01985555E+00
  28   28   28     Ca   20  --   7.93893973E+01  1.88125268E+01  1.85539177E-01  8.39022204E+00
  29   29   29     Ca   20  --   8.22290463E+01  1.81185348E+01 -2.64188461E-01  8.39536932E+00
  30   30   30     Ca   20  --   7.87387909E+01  1.75340245E+01 -8.94968477E-02  8.39944780E+00
  31   31   31     Ca   20  --   8.73204125E+01  1.77319950E+01 -1.76867605E-01  8.36033558E+00
  32   32   32     Ca   20  --   8.25403291E+01  1.75504729E+01 -3.17327408E-01  8.40458672E+00
  33   33   33     Ca   20  --   8.71155642E+01  1.76381916E+01  5.49762497E-01  8.38698940E+00
  34   34   34     Ca   20  --   8.87131536E+01  1.86629453E+01 -1.01009524E-02  8.36704516E+00
  35   35   35     Ca   20  --   9.32604945E+01  1.76483094E+01  1.87486883E-01  8.37511410E+00
  36   36   36     Ca   20  --   8.79529727E+01  1.96421801E+01  8.68852130E-02  8.35576678E+00
  37   37   37     Ge   32  --   5.38126794E+01  2.85908780E+01 -3.60101156E-01  1.15943583E+01
  38   38   38     Ge   32  --   5.41506739E+01  2.80625262E+01  1.76163091E-01  1.16150061E+01
  39   39   39     Ge   32  --   5.62841799E+01  2.80291121E+01  1.87924184E-01  1.16349933E+01
  40   40   40     Ge   32  --   5.84219317E+01  3.09280779E+01  1.28323779E+00  1.16317061E+01
  41   41   41     Kr   36  --   2.54645799E+02  3.46021583E+01  4.41431234E-01  7.99900893E+00
  42   42   42     Kr   36  --   2.86103469E+02  3.53814291E+01  1.05188944E+00  7.99261652E+00
  43   43   43     Kr   36  --   3.06011057E+02  3.79836437E+01 -1.57525883E+00  7.98691212E+00
  44   44   44     Kr   36  --   3.18518279E+02  3.43547947E+01 -8.28365278E-01  7.99409811E+00
  45   45   45     Kr   36  --   3.15018570E+02  3.45431269E+01  3.31613058E-01  7.99267662E+00
  46    --   --    ??   --  --   2.01245249E-01  1.06540110E-04  5.38211888E-02  1.07293011E-04
  47    --   --    ??   --  --   3.78427325E-01  1.45331229E-04 -2.74568046E-02  1.48890653E-04
  48    --   --    ??   --  --   3.60361336E-01  8.12228342E-05 -2.11120806E-02  8.44791070E-05
------------------------------------------------------------------------------------------------
  Sum                            5.50789611E+03  6.95892891E+02 -6.61751209E-12  3.47999997E+02
```

The error bar is the root of the sum of the squares of the two changes in each element's mean. It covers the settings and the choice between these two functionals, and not the choice of how to divide space.

| Element | First run (e) | Lighter settings (e) | HSE06 (e) | ± |
| --- | --- | --- | --- | --- |
| Ca | +1.601 | +1.601 | +1.618 | 0.017 |
| Ge | +2.355 | +2.350 | +2.381 | 0.031 |
| Kr | +0.009 | +0.009 | +0.007 | 0.002 |
| O | -0.884 | -0.883 | -0.893 | 0.010 |

Hirshfeld's rule divides space otherwise. It shares the density at each point among the atoms in proportion to their free, neutral densities, and usually gives smaller charges. Here it was applied to the smooth valence density of the first run.

```
* Integrated atomic properties
# Integrable properties 1 to 4
# Id   cp   ncp   Name  Z   mult     Volume            Pop             Lap          electrons
  1    1    1      O    8   --   8.36988580E+01  7.82136667E+00 -2.69687605E-01  5.87501381E+00
  2    2    2      O    8   --   5.73572732E+01  8.31228012E+00 -2.69097879E+00  6.35011977E+00
  3    3    3      O    8   --   5.93939704E+01  8.36743748E+00 -2.53033807E+00  6.37936686E+00
  4    4    4      O    8   --   5.79793477E+01  8.28430367E+00 -2.66827057E+00  6.34915590E+00
  5    5    5      O    8   --   5.68935464E+01  8.41006770E+00 -2.54925105E+00  6.39142671E+00
  6    6    6      O    8   --   5.98617475E+01  8.30946538E+00 -2.52440382E+00  6.36180041E+00
  7    7    7      O    8   --   1.01964016E+02  7.96197387E+00 -4.85780729E-01  6.01467259E+00
  8    8    8      O    8   --   1.24478245E+02  7.95151102E+00 -2.01230334E-02  5.99873036E+00
  9    9    9      O    8   --   5.43188331E+01  8.38525139E+00 -2.58872497E+00  6.36401299E+00
  10   10   10     O    8   --   8.21745220E+01  8.06539288E+00 -8.83443336E-01  6.08616328E+00
  11   11   11     O    8   --   6.17075336E+01  8.33522412E+00 -2.50229552E+00  6.38011415E+00
  12   12   12     O    8   --   5.93765978E+01  8.30703049E+00 -2.49081536E+00  6.37938271E+00
  13   13   13     O    8   --   8.59265513E+01  8.06024460E+00 -8.89198812E-01  6.07372431E+00
  14   14   14     O    8   --   6.26311619E+01  8.32876647E+00 -2.49653207E+00  6.37951225E+00
  15   15   15     O    8   --   6.92382040E+01  8.41233987E+00 -2.26993857E+00  6.41451648E+00
  16   16   16     O    8   --   9.25297769E+01  7.99363598E+00 -5.76446503E-01  5.95108811E+00
  17   17   17     O    8   --   7.97985051E+01  8.15424476E+00 -1.09684346E+00  6.16564782E+00
  18   18   18     O    8   --   7.02001504E+01  8.38457260E+00 -2.26780015E+00  6.42673913E+00
  19   19   19     O    8   --   9.91435062E+01  7.89496264E+00 -4.01357626E-01  5.90610312E+00
  20   20   20     O    8   --   9.85523550E+01  7.93739958E+00 -3.45463418E-01  5.98446465E+00
  21   21   21     O    8   --   7.92275754E+01  8.16029766E+00 -1.10804363E+00  6.17129860E+00
  22   22   22     O    8   --   5.92068572E+01  8.35156549E+00 -2.52317258E+00  6.39151769E+00
  23   23   23     O    8   --   5.77070509E+01  8.29934432E+00 -2.54512474E+00  6.36742762E+00
  24   24   24     O    8   --   6.22350609E+01  8.38579775E+00 -2.55621253E+00  6.39124724E+00
  25   25   25     O    8   --   5.55942905E+01  8.31564542E+00 -2.57599322E+00  6.35672001E+00
  26   26   26     O    8   --   5.78377068E+01  8.34318513E+00 -2.60000813E+00  6.36074414E+00
  27   27   27     O    8   --   1.18119020E+02  8.07157367E+00 -9.50217612E-02  6.00953360E+00
  28   28   28     Ca   20  --   1.46678522E+02  2.33221860E+01  3.68550872E+00  9.65314393E+00
  29   29   29     Ca   20  --   1.64613859E+02  1.87730293E+01  3.78500789E+00  9.65730266E+00
  30   30   30     Ca   20  --   1.46287208E+02  1.96164088E+01  3.74425061E+00  9.66247129E+00
  31   31   31     Ca   20  --   2.10600911E+02  1.93273767E+01  4.17933997E+00  9.64522915E+00
  32   32   32     Ca   20  --   1.70844728E+02  1.97918548E+01  3.65912205E+00  9.66531470E+00
  33   33   33     Ca   20  --   1.59043955E+02  1.91498634E+01  3.50501094E+00  9.59781319E+00
  34   34   34     Ca   20  --   2.13505826E+02  2.31813684E+01  4.00838686E+00  9.61981587E+00
  35   35   35     Ca   20  --   2.13871405E+02  2.01536904E+01  3.86912134E+00  9.63815848E+00
  36   36   36     Ca   20  --   2.14124188E+02  2.14848279E+01  4.07107278E+00  9.65165790E+00
  37   37   37     Ge   32  --   1.17127766E+02  3.06880997E+01  3.29959988E+00  1.33449001E+01
  38   38   38     Ge   32  --   1.15185166E+02  3.02792223E+01  3.27595336E+00  1.33510785E+01
  39   39   39     Ge   32  --   1.26550021E+02  3.07021664E+01  3.42166030E+00  1.33819185E+01
  40   40   40     Ge   32  --   1.37084397E+02  2.99867753E+01  3.40835324E+00  1.33848796E+01
  41   41   41     Kr   36  --   2.12808003E+02  3.46835034E+01 -7.69385602E-01  7.74327740E+00
  42   42   42     Kr   36  --   2.66118214E+02  3.52467202E+01 -3.22848491E-01  7.88018842E+00
  43   43   43     Kr   36  --   2.97822885E+02  3.57593403E+01  6.13838926E-03  7.96867278E+00
  44   44   44     Kr   36  --   2.98360555E+02  3.44141273E+01 -1.07464580E-01  7.94664760E+00
  45   45   45     Kr   36  --   2.90116243E+02  4.35193469E+01 -1.67557604E-01  7.92728574E+00
------------------------------------------------------------------------------------------------
  Sum                            5.50789611E+03  7.11684788E+02 -2.79463952E-11  3.48000000E+02
```

critic2 took 13.7 s, reading the grids included, with 16 threads (Intel(R) Xeon(R) Processor).

| Element | Valence | Mean N | Hirshfeld charge (e) | Bader charge (e) |
| --- | --- | --- | --- | --- |
| Ca | 10 | 9.643 | +0.357 | +1.601 |
| Ge | 14 | 13.366 | +0.634 | +2.355 |
| Kr | 8 | 7.893 | +0.107 | +0.009 |
| O | 6 | 6.233 | -0.233 | -0.884 |

The nominal charges are oxidation states that were assumed with the composition, and not calculated, so they need not be this structure's. Against them the mean Bader charges are Ca +1.60 for +2 (80%), Ge +2.36 for +4 (59%), Kr +0.01 for +4 (0%) and O -0.88 for -2 (44%).

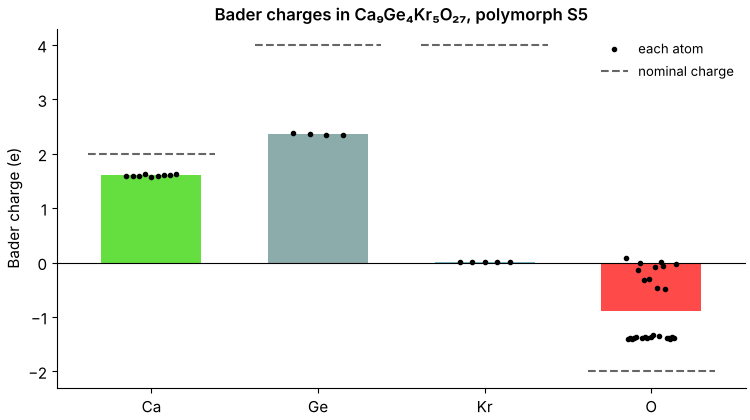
The Bader charge of each atom (dots) and each element's mean (bars), with the assumed nominal charges (dashed).

Neighbours are pairs with no third atom in the sphere that they span, and within 1.2 times either atom's nearest distance, with each distance scaled by the two covalent radii. A contact with under a fifth of the density of the densest one between the same elements is left out, as is one whose line dips twice. Along each pair's straight line the density of all electrons was interpolated, and its least value found. That lies close to the bond critical point of an unbent bond. It is low where closed shells touch, and higher where electrons are shared. Its place divides the distance into two radii.

| Pair | Distance (Å) | In the cell | Least density (e/Å³) | First radius (Å) | Second radius (Å) |
| --- | --- | --- | --- | --- | --- |
| O27–O8 | 1.210 | 1 | 3.723 | 0.60 | 0.60 |
| O16–O19 | 1.213 | 1 | 3.682 | 0.61 | 0.61 |
| O20–O7 | 1.236 | 1 | 3.459 | 0.62 | 0.62 |
| O10–O13 | 1.308 | 1 | 2.830 | 0.65 | 0.65 |
| O1–O17 | 1.349 | 1 | 2.538 | 0.70 | 0.65 |
| O1–O21 | 1.352 | 1 | 2.521 | 0.70 | 0.65 |
| Ge1–O12 | 1.738 | 1 | 1.112 | 0.83 | 0.90 |
| Ge2–O25 | 1.740 | 1 | 1.110 | 0.84 | 0.90 |
| Ge2–O23 | 1.741 | 1 | 1.109 | 0.84 | 0.91 |
| Ge3–O15 | 1.742 | 1 | 1.113 | 0.84 | 0.91 |
| Ge4–O18 | 1.742 | 1 | 1.111 | 0.84 | 0.91 |
| Ge1–O9 | 1.744 | 1 | 1.103 | 0.84 | 0.91 |
| Ge1–O6 | 1.756 | 1 | 1.076 | 0.84 | 0.91 |
| Ge4–O11 | 1.765 | 1 | 1.052 | 0.85 | 0.92 |
| Ge3–O14 | 1.769 | 1 | 1.044 | 0.85 | 0.92 |
| Ge2–O26 | 1.772 | 1 | 1.042 | 0.85 | 0.92 |
| Ge2–O3 | 1.774 | 1 | 1.032 | 0.85 | 0.92 |
| Ge1–O5 | 1.775 | 1 | 1.024 | 0.85 | 0.92 |
| Ge4–O4 | 1.784 | 1 | 1.012 | 0.86 | 0.93 |
| Ge3–O22 | 1.787 | 1 | 1.005 | 0.86 | 0.93 |
| Ge4–O24 | 1.794 | 1 | 0.990 | 0.86 | 0.93 |
| Ge3–O2 | 1.799 | 1 | 0.978 | 0.86 | 0.94 |
| Ca5–O12 | 2.194 | 1 | 0.379 | 1.12 | 1.08 |
| Ca8–O5 | 2.205 | 1 | 0.372 | 1.10 | 1.10 |
| Ca6–O12 | 2.225 | 1 | 0.366 | 1.11 | 1.11 |
| Ca5–O25 | 2.226 | 1 | 0.354 | 1.11 | 1.11 |
| Ca8–O6 | 2.234 | 1 | 0.358 | 1.12 | 1.12 |
| Ca7–O22 | 2.240 | 1 | 0.352 | 1.12 | 1.12 |
| Ca9–O18 | 2.250 | 1 | 0.337 | 1.12 | 1.12 |
| Ca4–O15 | 2.251 | 1 | 0.341 | 1.13 | 1.13 |
| Ca8–O24 | 2.265 | 1 | 0.324 | 1.13 | 1.13 |
| Ca2–O23 | 2.267 | 1 | 0.321 | 1.13 | 1.13 |
| Ca6–O23 | 2.277 | 1 | 0.322 | 1.14 | 1.14 |
| Ca3–O9 | 2.285 | 1 | 0.311 | 1.14 | 1.14 |
| Ca9–O5 | 2.289 | 1 | 0.318 | 1.14 | 1.14 |
| Ca7–O3 | 2.290 | 1 | 0.302 | 1.15 | 1.15 |
| Ca2–O9 | 2.307 | 1 | 0.295 | 1.15 | 1.15 |
| Ca5–O18 | 2.316 | 1 | 0.300 | 1.16 | 1.16 |
| Ca1–O9 | 2.323 | 1 | 0.292 | 1.16 | 1.16 |
| Ca2–O15 | 2.325 | 1 | 0.296 | 1.16 | 1.16 |
| Ca9–O11 | 2.333 | 1 | 0.262 | 1.17 | 1.17 |
| Ca2–O22 | 2.337 | 1 | 0.285 | 1.17 | 1.17 |
| Ca3–O4 | 2.338 | 1 | 0.264 | 1.17 | 1.17 |
| Ca1–O2 | 2.345 | 1 | 0.263 | 1.17 | 1.17 |
| Ca5–O11 | 2.351 | 1 | 0.281 | 1.18 | 1.18 |
| Ca4–O14 | 2.359 | 1 | 0.245 | 1.18 | 1.18 |
| Ca3–O3 | 2.360 | 1 | 0.270 | 1.18 | 1.18 |
| Ca7–O26 | 2.377 | 1 | 0.264 | 1.19 | 1.19 |
| Ca2–O14 | 2.388 | 1 | 0.259 | 1.19 | 1.19 |
| Ca4–O3 | 2.394 | 1 | 0.249 | 1.20 | 1.20 |
| Ca3–O14 | 2.397 | 1 | 0.247 | 1.20 | 1.20 |
| Ca1–O25 | 2.400 | 1 | 0.236 | 1.20 | 1.20 |
| Ca4–O26 | 2.429 | 1 | 0.231 | 1.19 | 1.24 |
| Ca1–O11 | 2.433 | 1 | 0.227 | 1.22 | 1.22 |
| Ca3–O25 | 2.433 | 1 | 0.225 | 1.22 | 1.22 |
| Ca3–O26 | 2.438 | 1 | 0.215 | 1.22 | 1.22 |
| Ca1–O5 | 2.452 | 1 | 0.215 | 1.20 | 1.25 |
| Ca8–O21 | 2.456 | 1 | 0.208 | 1.23 | 1.23 |
| Ca5–O24 | 2.459 | 1 | 0.215 | 1.20 | 1.25 |
| Ca7–O10 | 2.467 | 1 | 0.190 | 1.23 | 1.23 |
| Ca6–O2 | 2.468 | 1 | 0.212 | 1.21 | 1.26 |
| Ca1–O6 | 2.472 | 1 | 0.198 | 1.24 | 1.24 |
| Ca9–O21 | 2.482 | 1 | 0.184 | 1.24 | 1.24 |
| Ca9–O17 | 2.492 | 1 | 0.183 | 1.25 | 1.25 |
| Ca6–O24 | 2.519 | 1 | 0.186 | 1.23 | 1.28 |
| Ca6–O22 | 2.522 | 1 | 0.186 | 1.24 | 1.29 |
| Ca7–O13 | 2.527 | 1 | 0.164 | 1.26 | 1.26 |
| Ca6–O4 | 2.528 | 1 | 0.184 | 1.24 | 1.29 |
| Ca8–O17 | 2.546 | 1 | 0.166 | 1.25 | 1.30 |
| Ca4–O7 | 2.548 | 1 | 0.145 | 1.27 | 1.27 |
| Ca4–O13 | 2.564 | 1 | 0.144 | 1.28 | 1.28 |
| Ca7–O23 | 2.574 | 1 | 0.162 | 1.26 | 1.31 |
| Ca1–O4 | 2.623 | 1 | 0.151 | 1.29 | 1.34 |
| Ca7–O16 | 2.634 | 1 | 0.110 | 1.32 | 1.32 |
| Ca4–O10 | 2.650 | 1 | 0.119 | 1.32 | 1.32 |
| Ca2–O2 | 2.732 | 1 | 0.120 | 1.34 | 1.39 |
| Ca3–O2 | 2.754 | 1 | 0.115 | 1.35 | 1.40 |
| Ca1–Ca3 | 3.197 | 1 | 0.042 | 1.60 | 1.60 |
| Ca9–Kr2 | 3.284 | 1 | 0.054 | 1.48 | 1.81 |
| Ca8–Kr1 | 3.359 | 1 | 0.046 | 1.51 | 1.85 |
| Ca5–Kr1 | 3.549 | 1 | 0.031 | 1.60 | 1.95 |
| Ca8–Kr1 | 3.658 | 1 | 0.025 | 1.65 | 2.01 |
| Ca9–Kr1 | 4.017 | 1 | 0.018 | 1.85 | 2.17 |
| Kr3–O16 | 3.333 | 1 | 0.041 | 1.83 | 1.50 |
| Kr5–O7 | 3.372 | 1 | 0.034 | 1.89 | 1.48 |
| Kr3–O1 | 3.432 | 1 | 0.034 | 1.89 | 1.54 |
| Kr5–O16 | 3.446 | 1 | 0.034 | 1.90 | 1.55 |
| Kr3–O20 | 3.452 | 1 | 0.031 | 1.90 | 1.55 |
| Kr3–O8 | 3.476 | 1 | 0.031 | 1.91 | 1.56 |
| Kr3–O19 | 3.481 | 1 | 0.033 | 1.88 | 1.60 |
| Kr5–O7 | 3.492 | 1 | 0.031 | 1.92 | 1.57 |
| Kr5–O15 | 3.516 | 1 | 0.036 | 1.86 | 1.65 |
| Kr5–O19 | 3.539 | 1 | 0.029 | 1.95 | 1.59 |
| Kr3–O27 | 3.554 | 1 | 0.028 | 1.95 | 1.60 |
| Kr1–Kr4 | 3.767 | 1 | 0.036 | 1.88 | 1.88 |
| Kr2–Kr5 | 3.773 | 1 | 0.035 | 1.89 | 1.89 |
| Kr1–Kr4 | 3.780 | 1 | 0.035 | 1.89 | 1.89 |
| Kr2–Kr3 | 3.798 | 1 | 0.033 | 1.90 | 1.90 |
| Kr2–Kr3 | 3.821 | 1 | 0.032 | 1.91 | 1.91 |
| Kr2–Kr4 | 3.965 | 1 | 0.024 | 1.98 | 1.98 |
| Kr3–Kr5 | 4.234 | 1 | 0.015 | 2.12 | 2.12 |
| Kr3–Kr4 | 4.278 | 1 | 0.013 | 2.14 | 2.14 |
| Kr3–Kr5 | 4.323 | 1 | 0.013 | 2.16 | 2.16 |
| Kr4–Kr5 | 4.393 | 1 | 0.011 | 2.20 | 2.20 |
| Kr3–Kr4 | 4.521 | 1 | 0.009 | 2.26 | 2.26 |

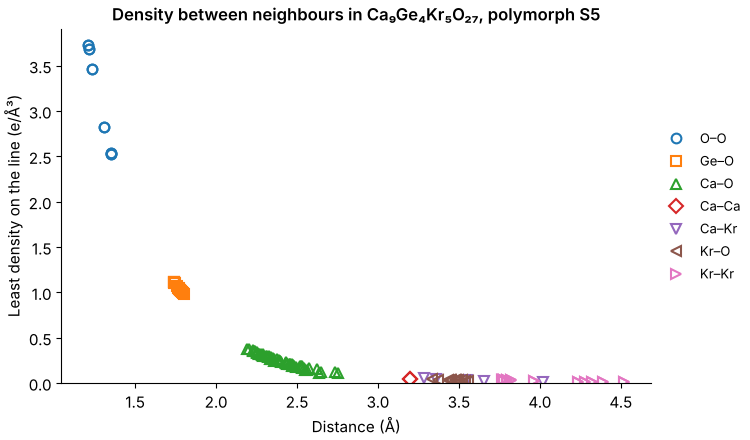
The least electron density on the straight line between each pair of neighbours, against their distance.

This is the density in e/Å³ along the densest contact of each pair of elements, against the share of the way from the first atom to the second.

| Share | O–O, 1.21 Å | Ge–O, 1.74 Å | Ca–O, 2.19 Å | Ca–Ca, 3.20 Å | Ca–Kr, 3.28 Å | Kr–O, 3.33 Å | Kr–Kr, 3.77 Å |
| --- | --- | --- | --- | --- | --- | --- | --- |
| 0.15 | 15.1 | 63.9 | 8.56 | 4.97 | 4.81 | 4.91 | 3.11 |
| 0.20 | 7.21 | 30.9 | 5.5 | 2.62 | 2.43 | 2.02 | 1.51 |
| 0.25 | 5.58 | 12.9 | 3.89 | 1.11 | 0.99 | 1.17 | 0.789 |
| 0.30 | 4.91 | 5.41 | 2.36 | 0.436 | 0.374 | 0.645 | 0.381 |
| 0.35 | 4.4 | 2.54 | 1.33 | 0.174 | 0.145 | 0.334 | 0.179 |
| 0.40 | 4.03 | 1.49 | 0.744 | 0.0804 | 0.0692 | 0.172 | 0.085 |
| 0.45 | 3.8 | 1.15 | 0.466 | 0.0489 | 0.0539 | 0.0894 | 0.0459 |
| 0.50 | 3.72 | 1.13 | 0.38 | 0.0417 | 0.0698 | 0.0517 | 0.036 |
| 0.55 | 3.8 | 1.29 | 0.425 | 0.0493 | 0.116 | 0.041 | 0.0476 |
| 0.60 | 4.03 | 1.61 | 0.592 | 0.0813 | 0.208 | 0.0533 | 0.0888 |
| 0.65 | 4.4 | 2.09 | 0.924 | 0.176 | 0.384 | 0.102 | 0.185 |
| 0.70 | 4.92 | 2.81 | 1.51 | 0.44 | 0.709 | 0.226 | 0.389 |
| 0.75 | 5.59 | 3.82 | 2.48 | 1.12 | 1.24 | 0.527 | 0.799 |
| 0.80 | 7.19 | 5.06 | 4 | 2.64 | 2.09 | 1.27 | 1.52 |
| 0.85 | 15.2 | 6.88 | 6.04 | 4.98 | 5.22 | 2.93 | 3.11 |

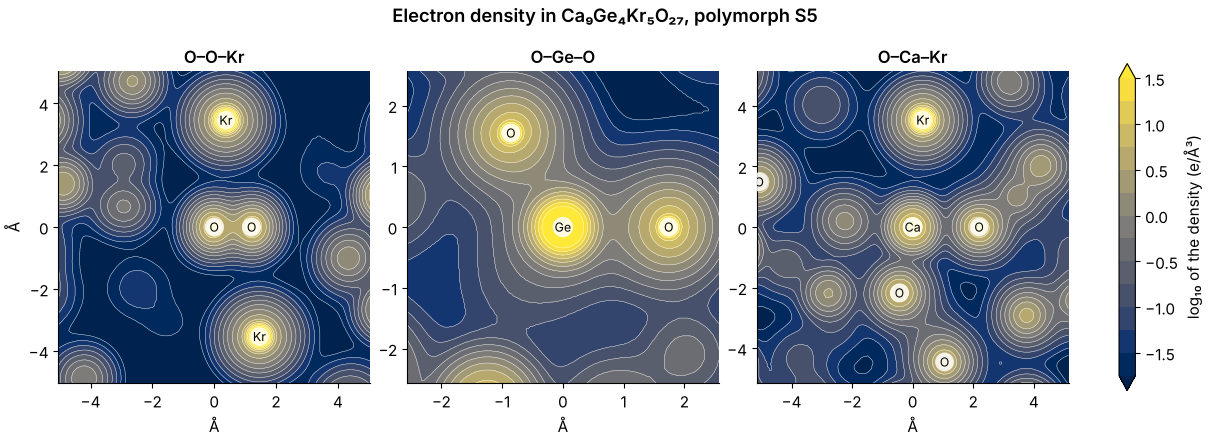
The density of all electrons in planes through O–O–Kr, O–Ge–O and O–Ca–Kr, with contours a quarter of a decade apart. Atoms within 0.35 Å of a plane are labelled.

The electron localisation function, ELF, is near 1 where electrons pair, 0.5 in a uniform gas, and near 0 between closed shells. It was found from the smooth valence orbitals, as the mean of the two spins', on a grid of 36×50×108 points, so it is only qualitative near a nucleus, and means nothing inside the cores. These are its values along the same lines.

| Share | O–O | Ge–O | Ca–O | Ca–Ca | Ca–Kr | Kr–O | Kr–Kr |
| --- | --- | --- | --- | --- | --- | --- | --- |
| 0.25 | 0.47 | 0.03 | 0.85 | 0.81 | 0.82 | 0.89 | 0.88 |
| 0.30 | 0.59 | 0.09 | 0.84 | 0.59 | 0.61 | 0.87 | 0.82 |
| 0.35 | 0.69 | 0.17 | 0.72 | 0.21 | 0.19 | 0.81 | 0.67 |
| 0.40 | 0.76 | 0.26 | 0.41 | 0.04 | 0.02 | 0.67 | 0.31 |
| 0.45 | 0.80 | 0.36 | 0.14 | 0.01 | 0.02 | 0.31 | 0.04 |
| 0.50 | 0.82 | 0.49 | 0.09 | 0.01 | 0.11 | 0.04 | 0.02 |
| 0.55 | 0.80 | 0.63 | 0.22 | 0.01 | 0.47 | 0.02 | 0.06 |
| 0.60 | 0.76 | 0.74 | 0.52 | 0.04 | 0.74 | 0.03 | 0.36 |
| 0.65 | 0.68 | 0.79 | 0.77 | 0.21 | 0.83 | 0.22 | 0.70 |
| 0.70 | 0.58 | 0.77 | 0.84 | 0.60 | 0.88 | 0.56 | 0.82 |
| 0.75 | 0.47 | 0.71 | 0.85 | 0.81 | 0.89 | 0.75 | 0.88 |

| Pair | Mean ELF where the density is least |
| --- | --- |
| O–O | 0.79 |
| Ge–O | 0.41 |
| Ca–O | 0.07 |
| Ca–Ca | 0.01 |
| Ca–Kr | 0.01 |
| Kr–O | 0.01 |
| Kr–Kr | 0.01 |

Its maxima above 0.6 that lie over 0.45 Å from every nucleus mark bonding pairs, lone pairs, or the closed outer shell of an anion or a cation. One this close to a heavy atom can lie inside its core. In a void with almost no density the function is unreliable. Those over 0.5 Å beyond the nearest atom's covalent radius aren't listed. This is the highest beside each site.

| Nearest site | ELF | Fractional position | Distance (Å) | Next nearest | Its distance (Å) |
| --- | --- | --- | --- | --- | --- |
| O1 | 0.93 | 0.806 0.100 0.954 | 0.60 | O17 | 1.69 |
| O13 | 0.93 | 0.111 0.200 0.583 | 0.64 | O10 | 1.64 |
| O10 | 0.92 | 0.778 0.140 0.602 | 0.59 | O13 | 1.57 |
| O17 | 0.92 | 0.972 0.320 0.019 | 0.60 | O1 | 1.62 |
| O21 | 0.92 | 0.528 0.180 0.981 | 0.68 | O1 | 1.63 |
| O20 | 0.91 | 0.472 0.300 0.685 | 0.60 | O7 | 1.65 |
| O7 | 0.91 | 0.639 0.500 0.685 | 0.64 | O20 | 1.65 |
| O19 | 0.90 | 0.667 0.840 0.574 | 0.57 | O16 | 1.58 |
| O8 | 0.90 | 0.139 0.360 0.769 | 0.58 | O27 | 1.62 |
| O27 | 0.90 | 0.333 0.320 0.861 | 0.58 | O8 | 1.61 |
| Kr1 | 0.90 | 0.306 0.660 0.991 | 0.80 | Kr2 | 2.85 |
| Kr2 | 0.90 | 0.306 0.940 0.861 | 0.82 | O27 | 2.96 |
| O16 | 0.90 | 0.472 0.000 0.620 | 0.58 | O19 | 1.61 |
| Kr4 | 0.90 | 0.722 0.460 0.843 | 0.82 | O7 | 2.98 |
| Kr5 | 0.89 | 0.111 0.580 0.657 | 0.80 | O7 | 2.84 |
| Kr3 | 0.89 | 0.778 0.040 0.741 | 0.80 | O16 | 2.90 |
| Ca2 | 0.88 | 0.583 0.660 0.435 | 0.59 | O15 | 2.12 |
| Ca5 | 0.88 | 0.417 0.820 0.157 | 0.63 | O18 | 2.12 |
| Ca8 | 0.88 | 0.722 0.500 0.083 | 0.64 | O24 | 2.12 |
| Ca4 | 0.88 | 0.667 0.360 0.491 | 0.59 | O15 | 2.01 |
| Ca9 | 0.88 | 0.306 0.080 0.046 | 0.63 | O18 | 2.03 |
| Ca7 | 0.88 | 0.167 0.980 0.463 | 0.59 | O3 | 1.93 |
| Ca6 | 0.87 | 0.056 0.800 0.315 | 0.60 | O4 | 2.21 |
| Ca3 | 0.87 | 0.194 0.160 0.370 | 0.61 | O26 | 2.06 |
| Ca1 | 0.87 | 0.667 0.220 0.231 | 0.61 | O11 | 2.02 |
| O15 | 0.87 | 0.889 0.620 0.528 | 0.60 | Ge3 | 2.02 |
| O18 | 0.87 | 0.111 0.900 0.065 | 0.63 | Ge4 | 2.09 |
| O11 | 0.87 | 0.667 0.080 0.111 | 0.61 | Ca9 | 2.08 |
| O22 | 0.87 | 0.333 0.740 0.435 | 0.61 | Ca2 | 1.82 |
| O14 | 0.87 | 0.306 0.380 0.472 | 0.61 | Ge3 | 2.05 |
| O4 | 0.87 | 0.111 0.060 0.259 | 0.61 | Ca3 | 1.94 |
| O2 | 0.87 | 0.861 0.440 0.343 | 0.61 | Ca1 | 1.99 |
| O26 | 0.87 | 0.889 0.240 0.454 | 0.62 | Ca4 | 1.90 |
| O6 | 0.87 | 0.000 0.300 0.194 | 0.65 | Ca1 | 1.88 |
| O9 | 0.86 | 0.389 0.340 0.315 | 0.60 | Ca3 | 1.69 |
| O25 | 0.86 | 0.444 0.080 0.306 | 0.60 | Ca3 | 1.88 |
| O3 | 0.86 | 0.417 0.060 0.472 | 0.58 | Ca7 | 1.86 |
| O23 | 0.86 | 0.694 0.800 0.398 | 0.59 | Ca2 | 1.72 |
| O12 | 0.86 | 0.389 0.700 0.231 | 0.62 | Ca5 | 1.70 |
| O24 | 0.86 | 0.778 0.680 0.130 | 0.65 | Ca8 | 1.77 |
| O5 | 0.86 | 0.472 0.340 0.120 | 0.61 | Ca9 | 1.79 |

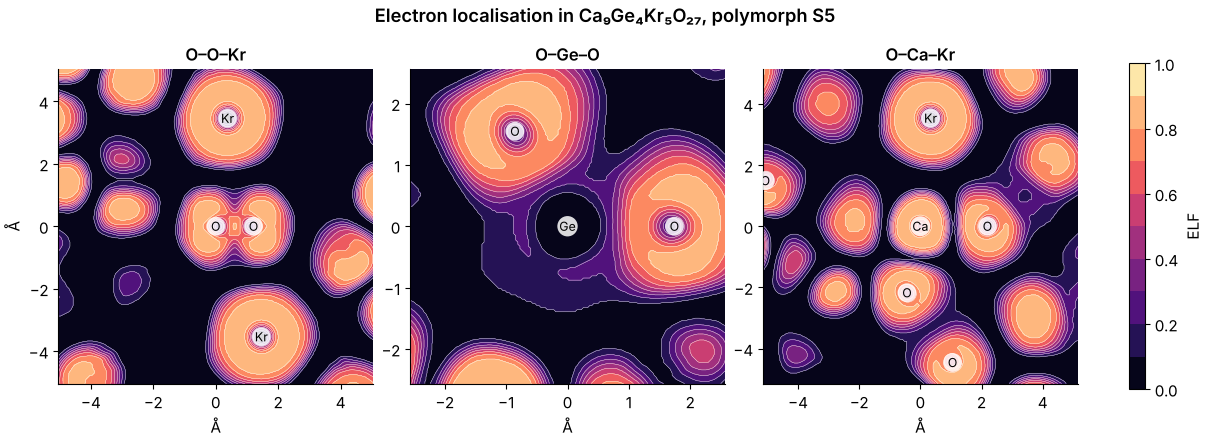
The electron localisation function of the valence electrons in planes through O–O–Kr, O–Ge–O and O–Ca–Kr. Atoms within 0.35 Å of a plane are labelled, and values inside their cores mean nothing. Any specks or ragged edges where the density is low are numerical noise.

VASP averages an electron's electrostatic energy in the smooth density over a small sphere round each nucleus. Between atoms of one element, a lower energy tends to bind the core electrons more tightly. It isn't a core level, which also feels exchange and correlation, and the true shape of the atom's own shells inside its sphere. So calculated core levels can split by more or less. These are VASP's values in eV, with the atoms in order of atomic number.

```
 average (electrostatic) potential at core
       1-126.8420       2-120.5076       3-120.8671       4-120.6429       5-121.0308
       6-120.9670       7-125.2843       8-125.5963       9-120.6979      10-123.8385
      11-120.8620      12-120.9814      13-123.8110      14-120.5685      15-120.5002
      16-125.8331      17-123.5155      18-120.8447      19-125.8117      20-125.3413
      21-123.4376      22-120.5669      23-121.0320      24-120.9683      25-120.7394
      26-120.7248      27-125.5926      28 -99.6403      29 -99.4142      30 -99.4625
      31-100.3372      32 -99.5460      33 -99.9919      34-100.3092      35-100.4461
      36-100.5365      37 -36.7061      38 -36.6503      39 -36.4843      40 -36.7397
      41-102.4258      42-102.0496      43-101.5320      44-101.8674      45-101.4099
```

| Site | Energy at the core (eV) | Below the element's mean (eV) | Madelung potential of the Bader charges (V) | Of the nominal charges (V) |
| --- | --- | --- | --- | --- |
| Ca1 | -99.640 | -0.32 | -14.89 | -23.72 |
| Ca2 | -99.414 | -0.55 | -14.94 | -40.75 |
| Ca3 | -99.463 | -0.50 | -15.05 | -36.22 |
| Ca4 | -100.337 | +0.37 | -15.20 | -55.80 |
| Ca5 | -99.546 | -0.42 | -14.45 | -10.82 |
| Ca6 | -99.992 | +0.03 | -13.99 | -26.18 |
| Ca7 | -100.309 | +0.34 | -14.73 | -56.30 |
| Ca8 | -100.446 | +0.48 | -14.22 | -5.84 |
| Ca9 | -100.537 | +0.57 | -14.62 | -6.96 |
| Ge1 | -36.706 | +0.06 | -26.32 | -41.29 |
| Ge2 | -36.650 | +0.01 | -26.23 | -64.86 |
| Ge3 | -36.484 | -0.16 | -26.49 | -65.81 |
| Ge4 | -36.740 | +0.09 | -25.95 | -31.63 |
| Kr1 | -102.426 | +0.57 | – | +5.72 |
| Kr2 | -102.050 | +0.19 | -1.12 | +8.25 |
| Kr3 | -101.532 | -0.32 | -2.20 | -18.19 |
| Kr4 | -101.867 | +0.01 | -1.49 | +2.42 |
| Kr5 | -101.410 | -0.45 | -2.02 | -29.06 |
| O1 | -126.842 | +4.35 | -4.91 | +14.09 |
| O2 | -120.508 | -1.99 | +17.62 | +12.17 |
| O3 | -120.867 | -1.63 | +17.41 | -5.96 |
| O4 | -120.643 | -1.85 | +17.86 | +22.74 |
| O5 | -121.031 | -1.47 | +18.36 | +33.18 |
| O6 | -120.967 | -1.53 | +17.75 | +29.19 |
| O7 | -125.284 | +2.79 | -0.35 | -15.47 |
| O8 | -125.596 | +3.10 | – | +0.10 |
| O9 | -120.698 | -1.80 | +18.27 | +17.26 |
| O10 | -123.838 | +1.34 | +1.46 | -34.52 |
| O11 | -120.862 | -1.63 | +17.37 | +35.40 |
| O12 | -120.981 | -1.52 | +18.79 | +28.08 |
| O13 | -123.811 | +1.31 | +1.00 | -32.18 |
| O14 | -120.569 | -1.93 | +16.58 | -1.22 |
| O15 | -120.500 | -2.00 | +16.07 | -1.63 |
| O16 | -125.833 | +3.34 | -0.12 | -28.11 |
| O17 | -123.516 | +1.02 | +4.47 | +21.44 |
| O18 | -120.845 | -1.65 | +17.19 | +45.18 |
| O19 | -125.812 | +3.32 | -2.14 | -26.31 |
| O20 | -125.341 | +2.84 | -1.65 | -25.06 |
| O21 | -123.438 | +0.94 | +4.42 | +21.42 |
| O22 | -120.567 | -1.93 | +17.41 | +0.64 |
| O23 | -121.032 | -1.46 | +18.47 | +5.12 |
| O24 | -120.968 | -1.53 | +18.36 | +38.98 |
| O25 | -120.739 | -1.76 | +17.99 | +17.36 |
| O26 | -120.725 | -1.77 | +17.51 | -1.67 |
| O27 | -125.593 | +3.10 | -1.84 | +14.23 |

The Madelung potentials are Ewald sums over point charges at the other nuclei. A higher one binds electrons more tightly, but it leaves out the atom's own charge and the shapes of its neighbours, so it need not follow small shifts. Their energy, E = ½ Σ qV, is -9.50 eV per atom with the Bader charges and -20.35 with the nominal ones.

## Powder patterns and thermal motion of polymorph S5

DFT here is VASP in r²SCAN+rVV10.

The phonons here are calculated in the learned interatomic potential that was used for the structure search.

A powder pattern is how a laboratory would recognise the phase. The lines' places follow from the cell by Bragg's law, λ = 2d sin θ, and their strengths from the structure factor F = Σ f·exp(−2π² g·U·g)·exp(2πi g·r), summed over the atoms. Here g is the reciprocal vector of length 1/d, r an atom's place, U its tensor of mean square displacements, and f its scattering strength. For X-rays f starts at the atomic number and falls with sin θ/λ, and for neutrons it's a fixed length, which doesn't grow with the atomic number. Both come from standard tables for neutral, natural atoms. The wavelength is set to λ = 1.5406 Å (copper Kα₁) throughout.

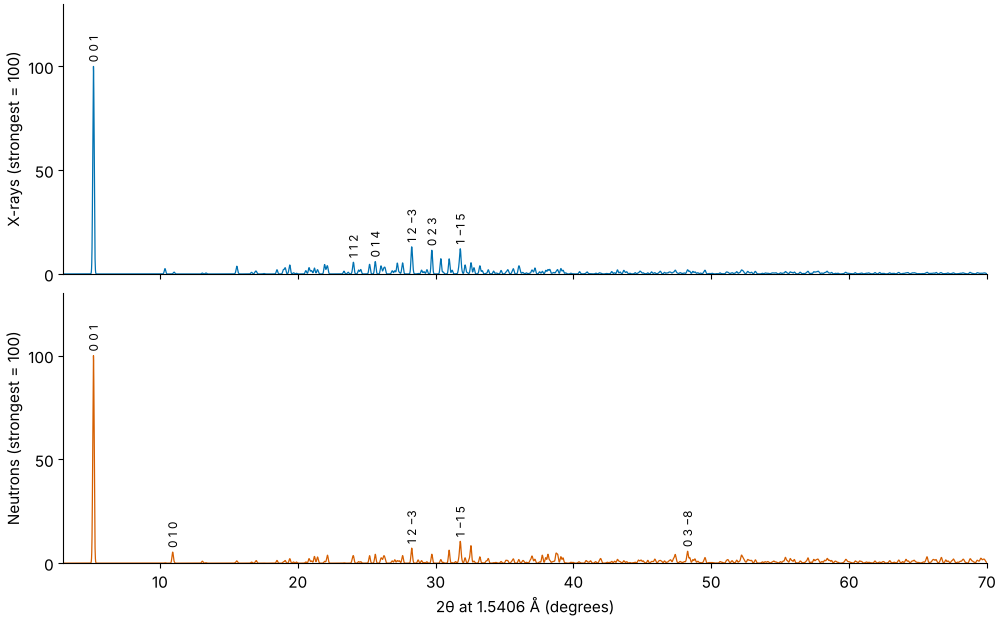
The calculated powder pattern of S5, for X-rays (top) and neutrons (bottom). Lines are given a full width of 0.12°, and some strong peaks are labelled, in the conventional cell of S5, by the reflection that adds the most at their top.

### Polymorph S5

DFT's static cell, in P1, has a = 5.775, b = 8.292 and c = 17.585 Å, with α = 102.3°, β = 96.6° and γ = 91.5°. No thermal expansion could be calculated for it, so that cell is used, and a warm sample's lines would shift.

#### Thermal motion

An atom of mass m has U = Σ E·e·e*/(m·ω²), averaged over the mesh's wave vectors and summed over the branches, where E is a mode's energy with its zero-point part and e the atom's part of its eigenvector. These come from the learned potential's harmonic phonons, on a mesh of 12×8×4. A finite mesh misses a little of the longest waves' motion. At 300 K the distinct sites have the following, in Å², with B = 8π²U for the mean.

| Element and Wyckoff letter | x | y | z | Least U | Middle | Greatest | Mean U | B |
| --- | --- | --- | --- | --- | --- | --- | --- | --- |
| O a | 0.8061 | 0.1547 | 0.9819 | 0.0211 | 0.0310 | 0.0675 | 0.0399 | 3.15 |
| O a | 0.9537 | 0.4780 | 0.3427 | 0.0099 | 0.0175 | 0.0252 | 0.0175 | 1.38 |
| O a | 0.4443 | 0.1029 | 0.4525 | 0.0084 | 0.0108 | 0.0185 | 0.0126 | 0.99 |
| O a | 0.0265 | 0.0116 | 0.2564 | 0.0106 | 0.0163 | 0.0231 | 0.0167 | 1.32 |
| O a | 0.5185 | 0.3761 | 0.1524 | 0.0112 | 0.0136 | 0.0236 | 0.0161 | 1.27 |
| O a | 0.0514 | 0.3432 | 0.1740 | 0.0116 | 0.0217 | 0.1190 | 0.0508 | 4.01 |
| O a | 0.6734 | 0.4297 | 0.6695 | 0.0459 | 0.1772 | 0.2975 | 0.1735 | 13.70 |
| O a | 0.1928 | 0.3045 | 0.7748 | 0.1662 | 0.3480 | 0.5464 | 0.3535 | 27.92 |
| O a | 0.4422 | 0.3911 | 0.3036 | 0.0103 | 0.0152 | 0.0349 | 0.0201 | 1.59 |
| O a | 0.8588 | 0.1083 | 0.5880 | 0.0192 | 0.0261 | 0.0467 | 0.0307 | 2.42 |
| O a | 0.6564 | 0.0363 | 0.1346 | 0.0088 | 0.0125 | 0.0194 | 0.0135 | 1.07 |
| O a | 0.3057 | 0.6626 | 0.2406 | 0.0076 | 0.0122 | 0.3393 | 0.1197 | 9.45 |
| O a | 0.0187 | 0.2278 | 0.5973 | 0.0216 | 0.0274 | 0.0525 | 0.0338 | 2.67 |
| O a | 0.3389 | 0.4447 | 0.4642 | 0.0088 | 0.0106 | 0.0177 | 0.0124 | 0.98 |
| O a | 0.8647 | 0.5665 | 0.4986 | 0.0097 | 0.0145 | 0.0273 | 0.0172 | 1.36 |
| O a | 0.4459 | 0.9346 | 0.6008 | 0.0432 | 0.0986 | 0.1876 | 0.1098 | 8.67 |
| O a | 0.0011 | 0.2552 | 0.0008 | 0.0183 | 0.0255 | 0.0576 | 0.0338 | 2.67 |
| O a | 0.1366 | 0.9281 | 0.1009 | 0.0097 | 0.0183 | 0.0230 | 0.0170 | 1.34 |
| O a | 0.5831 | 0.8271 | 0.5864 | 0.0664 | 0.1427 | 0.2532 | 0.1541 | 12.17 |
| O a | 0.5516 | 0.3029 | 0.6658 | 0.0795 | 0.1892 | 0.3657 | 0.2114 | 16.69 |
| O a | 0.6136 | 0.2409 | 0.9945 | 0.0211 | 0.0277 | 0.0457 | 0.0315 | 2.49 |
| O a | 0.2273 | 0.7446 | 0.4302 | 0.0081 | 0.0098 | 0.0294 | 0.0157 | 1.24 |
| O a | 0.7741 | 0.8451 | 0.3964 | 0.0081 | 0.0110 | 0.0315 | 0.0168 | 1.33 |
| O a | 0.7913 | 0.7307 | 0.1636 | 0.0093 | 0.0209 | 0.0255 | 0.0186 | 1.47 |
| O a | 0.5397 | 0.0587 | 0.2993 | 0.0114 | 0.0154 | 0.0282 | 0.0183 | 1.45 |
| O a | 0.9057 | 0.1765 | 0.4294 | 0.0080 | 0.0136 | 0.0230 | 0.0149 | 1.17 |
| O a | 0.2581 | 0.2823 | 0.8394 | 0.1832 | 0.2927 | 0.4738 | 0.3166 | 25.00 |
| Ca a | 0.7541 | 0.2580 | 0.2502 | 0.0080 | 0.0143 | 0.0181 | 0.0135 | 1.06 |
| Ca a | 0.5716 | 0.6127 | 0.4045 | 0.0072 | 0.0128 | 0.0277 | 0.0159 | 1.26 |
| Ca a | 0.2281 | 0.2162 | 0.3560 | 0.0082 | 0.0102 | 0.0161 | 0.0115 | 0.91 |
| Ca a | 0.6785 | 0.3432 | 0.5217 | 0.0118 | 0.0136 | 0.0183 | 0.0146 | 1.15 |
| Ca a | 0.4271 | 0.8665 | 0.1911 | 0.0076 | 0.0123 | 0.0256 | 0.0152 | 1.20 |
| Ca a | 0.9934 | 0.7407 | 0.2995 | 0.0102 | 0.0157 | 0.0176 | 0.0145 | 1.14 |
| Ca a | 0.1239 | 0.9920 | 0.4923 | 0.0100 | 0.0124 | 0.0187 | 0.0137 | 1.08 |
| Ca a | 0.8084 | 0.4654 | 0.0982 | 0.0108 | 0.0130 | 0.0366 | 0.0201 | 1.59 |
| Ca a | 0.3328 | 0.1424 | 0.0735 | 0.0124 | 0.0146 | 0.0297 | 0.0189 | 1.49 |
| Ge a | 0.3162 | 0.4486 | 0.2190 | 0.0076 | 0.0091 | 0.0262 | 0.0143 | 1.13 |
| Ge a | 0.6626 | 0.0361 | 0.3913 | 0.0067 | 0.0084 | 0.0153 | 0.0101 | 0.80 |
| Ge a | 0.0926 | 0.5558 | 0.4412 | 0.0067 | 0.0082 | 0.0214 | 0.0121 | 0.95 |
| Ge a | 0.9069 | 0.9295 | 0.1571 | 0.0071 | 0.0106 | 0.0146 | 0.0108 | 0.85 |
| Kr a | 0.3125 | 0.5786 | 0.0087 | 0.0416 | 0.0695 | 0.2021 | 0.1044 | 8.24 |
| Kr a | 0.2672 | 0.9017 | 0.8973 | 0.0613 | 0.0991 | 0.1755 | 0.1119 | 8.84 |
| Kr a | 0.7337 | 0.0303 | 0.7813 | 0.0915 | 0.1489 | 0.3063 | 0.1823 | 14.39 |
| Kr a | 0.7604 | 0.5541 | 0.8675 | 0.1251 | 0.1925 | 0.7505 | 0.3560 | 28.11 |
| Kr a | 0.1759 | 0.6586 | 0.6879 | 0.1026 | 0.2132 | 0.2898 | 0.2019 | 15.94 |

| T (K) | Mean U of O | Mean U of Ca | Mean U of Ge | Mean U of Kr |
| --- | --- | --- | --- | --- |
| 0 | 0.0075 | 0.0026 | 0.0015 | 0.0080 |
| 100 | 0.0249 | 0.0059 | 0.0043 | 0.0642 |
| 200 | 0.0472 | 0.0105 | 0.0080 | 0.1277 |
| 300 | 0.0699 | 0.0153 | 0.0118 | 0.1913 |
| 400 | 0.0927 | 0.0202 | 0.0157 | 0.2550 |
| 600 | 0.1386 | 0.0301 | 0.0234 | 0.3824 |
| 900 | 0.2075 | 0.0451 | 0.0350 | 0.5735 |

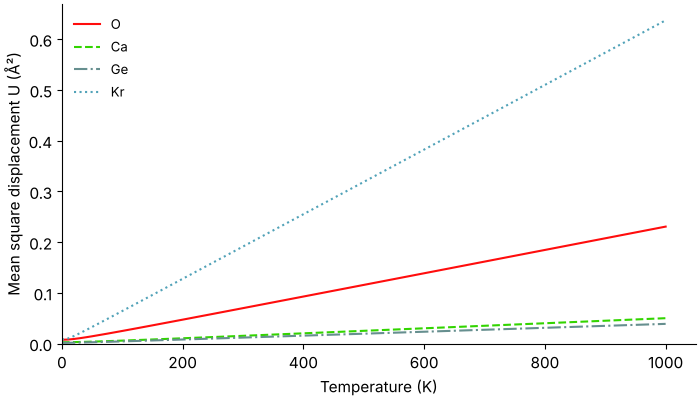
The harmonic mean square displacement along one direction in S5, averaged over directions and over each element's atoms. What remains at 0 K is zero-point motion.

#### The strongest X-ray line, worked through

For 0 0 1, d = 17.0510 Å, so 2θ = 5.18° and sin θ/λ = 0.0293 per Å. Each element's sum is over its atoms in the calculated cell of 45, and holds their phases and thermal factors.

| Element | f (electrons) | Sum, real part | Imaginary part |
| --- | --- | --- | --- |
| O | 7.93 | −4.313 | 4.726 |
| Ca | 19.66 | −1.666 | 5.165 |
| Ge | 31.73 | −0.962 | 2.804 |
| Kr | 35.75 | 2.260 | −3.154 |

Adding f times each sum gives |F| = 116.4 electrons. The line's strength is |F|² times the number of equivalent reflections, 2, times the Lorentz and polarisation factor (1 + cos²2θ)/(sin²θ·cos θ) = 977.0. Neutrons have the same form without the factor 1 + cos²2θ.

#### Lines

From 2θ = 3.1° to 70°, 126 distinct reflections reach 1% of the strongest for X-rays or for neutrons. Reflections that overlap are listed apart.

| h k l | d (Å) | 2θ (°) | Equivalents | X-ray F (electrons) | X-ray strength (strongest = 100) | Neutron F (fm) | Neutron strength (strongest = 100) |
| --- | --- | --- | --- | --- | --- | --- | --- |
| 0 0 1 | 17.0510 | 5.18 | 2 | 116.4 | 100.0 | 55.1 | 100.0 |
| 0 0 2 | 8.5255 | 10.37 | 2 | 37.5 | 2.6 | 4.7 | 0.2 |
| 0 1 0 | 8.0916 | 10.93 | 2 | 6.5 | 0.1 | 26.6 | 5.3 |
| 0 0 3 | 5.6837 | 15.58 | 2 | 68.1 | 3.7 | 17.1 | 1.1 |
| 0 1 −3 | 5.2137 | 16.99 | 2 | 40.1 | 1.1 | 19.2 | 1.2 |
| 1 −1 0 | 4.7935 | 18.49 | 2 | 59.7 | 2.0 | 22.3 | 1.3 |
| 1 1 −1 | 4.6761 | 18.96 | 2 | 61.4 | 2.0 | 15.6 | 0.6 |
| 1 −1 1 | 4.6449 | 19.09 | 2 | 74.5 | 2.9 | 22.4 | 1.2 |
| 1 1 0 | 4.5655 | 19.43 | 2 | 90.7 | 4.2 | 29.6 | 2.1 |
| 1 0 −3 | 4.3102 | 20.59 | 2 | 59.1 | 1.6 | 16.7 | 0.6 |
| 0 0 4 | 4.2628 | 20.82 | 2 | 82.5 | 3.0 | 32.2 | 2.2 |
| 1 −1 2 | 4.2237 | 21.02 | 2 | 54.7 | 1.3 | 21.3 | 0.9 |
| 1 1 1 | 4.1850 | 21.21 | 2 | 81.7 | 2.8 | 40.0 | 3.2 |
| 0 2 −1 | 4.1438 | 21.43 | 2 | 63.3 | 1.7 | 34.6 | 2.4 |
| 0 2 0 | 4.0458 | 21.95 | 2 | 106.7 | 4.5 | 21.5 | 0.9 |
| 1 1 −3 | 4.0198 | 22.10 | 2 | 69.0 | 1.9 | 19.5 | 0.7 |
| 0 2 −2 | 4.0076 | 22.16 | 2 | 88.2 | 3.0 | 43.6 | 3.5 |
| 1 0 3 | 3.8059 | 23.35 | 2 | 62.2 | 1.3 | 9.6 | 0.2 |
| 1 −1 3 | 3.7103 | 23.96 | 2 | 40.6 | 0.5 | 29.4 | 1.4 |
| 1 1 2 | 3.6987 | 24.04 | 2 | 119.5 | 4.7 | 42.7 | 2.9 |
| 1 0 −4 | 3.6426 | 24.42 | 2 | 76.5 | 1.8 | 21.6 | 0.7 |
| −1 1 3 | 3.6199 | 24.57 | 2 | 82.5 | 2.1 | 21.4 | 0.7 |
| 1 1 −4 | 3.5293 | 25.21 | 2 | 125.3 | 4.6 | 49.9 | 3.6 |
| 0 1 4 | 3.4733 | 25.63 | 2 | 144.4 | 6.0 | 55.2 | 4.3 |
| 0 1 −5 | 3.4194 | 26.04 | 2 | 113.6 | 3.6 | 37.7 | 1.9 |
| 0 0 5 | 3.4102 | 26.11 | 2 | 53.6 | 0.8 | 30.9 | 1.3 |
| 1 −2 1 | 3.3943 | 26.23 | 2 | 88.6 | 2.1 | 43.7 | 2.6 |
| 0 2 2 | 3.3818 | 26.33 | 2 | 99.1 | 2.6 | 35.7 | 1.7 |
| 0 2 −4 | 3.3159 | 26.87 | 2 | 71.8 | 1.3 | 26.1 | 0.9 |
| 1 2 −2 | 3.2947 | 27.04 | 2 | 77.2 | 1.5 | 35.8 | 1.6 |
| 1 −2 2 | 3.2729 | 27.23 | 2 | 144.1 | 5.2 | 31.2 | 1.2 |
| −1 2 1 | 3.2562 | 27.37 | 2 | 56.3 | 0.8 | 30.3 | 1.1 |
| 1 0 4 | 3.2334 | 27.56 | 2 | 65.2 | 1.0 | 21.6 | 0.6 |
| 1 1 3 | 3.2279 | 27.61 | 2 | 120.8 | 3.6 | 47.9 | 2.8 |
| 1 −1 4 | 3.2257 | 27.63 | 2 | 68.6 | 1.1 | 19.2 | 0.4 |
| 1 2 −3 | 3.1545 | 28.27 | 2 | 230.9 | 12.4 | 77.6 | 7.0 |
| −1 1 4 | 3.1465 | 28.34 | 2 | 90.1 | 1.9 | 22.6 | 0.6 |
| 1 0 −5 | 3.1040 | 28.74 | 2 | 34.3 | 0.3 | 37.1 | 1.5 |
| 1 1 −5 | 3.0779 | 28.99 | 2 | 91.1 | 1.8 | 33.0 | 1.2 |
| 1 −2 3 | 3.0601 | 29.16 | 2 | 71.4 | 1.1 | 16.2 | 0.3 |
| −1 2 2 | 3.0374 | 29.38 | 2 | 80.5 | 1.4 | 3.6 | 0.0 |
| 0 2 3 | 3.0024 | 29.73 | 2 | 234.1 | 11.4 | 63.8 | 4.3 |
| 0 2 −5 | 2.9410 | 30.37 | 2 | 85.4 | 1.4 | 11.3 | 0.1 |
| 1 2 −4 | 2.9394 | 30.38 | 2 | 173.3 | 6.0 | 39.6 | 1.6 |
| 0 1 −6 | 2.8842 | 30.98 | 2 | 48.6 | 0.5 | 63.3 | 3.9 |
| 2 0 −1 | 2.8835 | 30.99 | 2 | 189.2 | 6.8 | 49.0 | 2.3 |
| 2 0 0 | 2.8642 | 31.20 | 2 | 98.0 | 1.8 | 14.7 | 0.2 |
| 1 1 4 | 2.8201 | 31.70 | 2 | 106.1 | 2.0 | 39.0 | 1.4 |
| 1 −1 5 | 2.8122 | 31.79 | 2 | 251.1 | 11.4 | 103.1 | 9.9 |
| 1 −2 4 | 2.8049 | 31.88 | 2 | 84.6 | 1.3 | 35.1 | 1.1 |
| 1 0 5 | 2.7827 | 32.14 | 2 | 137.1 | 3.3 | 49.4 | 2.2 |
| −1 2 3 | 2.7805 | 32.17 | 2 | 80.2 | 1.1 | 20.7 | 0.4 |
| 0 3 −1 | 2.7581 | 32.44 | 2 | 27.9 | 0.1 | 40.9 | 1.5 |
| 0 3 −2 | 2.7489 | 32.55 | 2 | 66.3 | 0.8 | 58.3 | 3.0 |
| −1 1 5 | 2.7465 | 32.58 | 2 | 162.3 | 4.5 | 79.1 | 5.6 |
| −2 1 1 | 2.7294 | 32.79 | 2 | 133.5 | 3.0 | 33.5 | 1.0 |
| 2 0 −3 | 2.6954 | 33.21 | 2 | 96.0 | 1.5 | 53.3 | 2.4 |
| 1 0 −6 | 2.6814 | 33.39 | 2 | 94.1 | 1.4 | 11.1 | 0.1 |
| −2 1 2 | 2.6478 | 33.83 | 2 | 113.3 | 2.0 | 51.6 | 2.2 |
| 2 0 2 | 2.6189 | 34.21 | 2 | 94.1 | 1.4 | 17.4 | 0.2 |
| 0 3 1 | 2.5791 | 34.76 | 2 | 95.3 | 1.3 | 27.0 | 0.6 |
| 2 1 1 | 2.5542 | 35.11 | 2 | 51.4 | 0.4 | 36.7 | 1.0 |
| 1 −2 5 | 2.5457 | 35.23 | 2 | 97.8 | 1.4 | 37.7 | 1.1 |
| −2 1 3 | 2.5165 | 35.65 | 2 | 113.2 | 1.8 | 44.1 | 1.5 |
| 1 −3 2 | 2.4907 | 36.03 | 2 | 137.5 | 2.6 | 23.2 | 0.4 |
| 1 −3 0 | 2.4903 | 36.04 | 2 | 49.2 | 0.3 | 42.2 | 1.3 |
| 0 1 −7 | 2.4862 | 36.10 | 2 | 114.6 | 1.8 | 7.5 | 0.0 |
| 0 0 7 | 2.4359 | 36.87 | 2 | 29.4 | 0.1 | 42.3 | 1.3 |
| 1 3 −3 | 2.4279 | 37.00 | 2 | 76.7 | 0.8 | 50.9 | 1.8 |
| 0 3 2 | 2.4246 | 37.05 | 2 | 75.2 | 0.7 | 38.3 | 1.0 |
| 1 −3 3 | 2.4148 | 37.20 | 2 | 120.7 | 1.9 | 42.5 | 1.3 |
| 1 3 0 | 2.3931 | 37.55 | 2 | 89.5 | 1.0 | 29.5 | 0.6 |
| 2 −2 1 | 2.3816 | 37.74 | 2 | 90.9 | 1.0 | 67.5 | 3.1 |
| 0 2 5 | 2.3666 | 37.99 | 2 | 70.5 | 0.6 | 58.6 | 2.3 |
| −2 2 1 | 2.3653 | 38.01 | 2 | 96.9 | 1.1 | 22.4 | 0.3 |
| −2 1 4 | 2.3566 | 38.16 | 2 | 129.7 | 2.0 | 79.6 | 4.2 |
| 1 0 −7 | 2.3488 | 38.29 | 2 | 131.2 | 2.1 | 44.1 | 1.3 |
| 2 −2 2 | 2.3225 | 38.74 | 2 | 59.1 | 0.4 | 73.3 | 3.5 |
| 0 2 −7 | 2.3214 | 38.76 | 2 | 73.7 | 0.6 | 39.8 | 1.0 |
| 1 2 4 | 2.3164 | 38.85 | 2 | 86.7 | 0.9 | 41.2 | 1.1 |
| 2 1 −5 | 2.3154 | 38.86 | 2 | 97.3 | 1.1 | 66.9 | 2.9 |
| 1 −3 4 | 2.3023 | 39.09 | 2 | 115.3 | 1.5 | 61.9 | 2.4 |
| 1 3 1 | 2.2940 | 39.24 | 2 | 102.5 | 1.2 | 56.8 | 2.0 |
| −2 1 5 | 2.1869 | 41.25 | 2 | 4.8 | 0.0 | 43.0 | 1.1 |
| 2 1 −6 | 2.1509 | 41.97 | 2 | 10.5 | 0.0 | 46.9 | 1.2 |
| 2 −2 4 | 2.1118 | 42.78 | 2 | 110.5 | 1.1 | 39.9 | 0.9 |
| 2 2 2 | 2.0925 | 43.20 | 2 | 142.8 | 1.9 | 49.0 | 1.3 |
| 0 4 −2 | 2.0719 | 43.65 | 2 | 128.9 | 1.5 | 42.0 | 0.9 |
| 0 4 −1 | 2.0619 | 43.87 | 2 | 107.3 | 1.0 | 36.4 | 0.7 |
| −1 3 4 | 2.0248 | 44.72 | 2 | 39.1 | 0.1 | 44.8 | 1.0 |
| 2 −3 0 | 2.0162 | 44.92 | 2 | 87.7 | 0.6 | 51.3 | 1.3 |
| 2 2 −6 | 2.0099 | 45.07 | 2 | 80.7 | 0.5 | 46.4 | 1.1 |
| 2 −3 2 | 1.9960 | 45.40 | 2 | 79.6 | 0.5 | 52.6 | 1.4 |
| 1 1 7 | 1.9753 | 45.90 | 2 | 83.4 | 0.6 | 59.9 | 1.7 |
| 0 1 8 | 1.9590 | 46.31 | 2 | 123.8 | 1.2 | 45.4 | 1.0 |
| 2 −3 3 | 1.9468 | 46.62 | 2 | 99.4 | 0.8 | 47.7 | 1.1 |
| 1 0 8 | 1.9214 | 47.27 | 2 | 80.0 | 0.5 | 54.8 | 1.4 |
| 1 4 −1 | 1.9172 | 47.38 | 2 | 137.5 | 1.4 | 86.9 | 3.4 |
| 2 3 0 | 1.9149 | 47.44 | 2 | 88.4 | 0.6 | 50.8 | 1.2 |
| −1 3 5 | 1.8839 | 48.27 | 2 | 77.0 | 0.4 | 48.7 | 1.0 |
| 0 3 −8 | 1.8829 | 48.30 | 2 | 134.3 | 1.3 | 92.2 | 3.7 |
| 1 4 0 | 1.8773 | 48.45 | 2 | 123.5 | 1.1 | 67.7 | 2.0 |
| 2 3 −5 | 1.8694 | 48.67 | 2 | 122.7 | 1.1 | 57.6 | 1.4 |
| −2 1 7 | 1.8640 | 48.82 | 2 | 108.5 | 0.8 | 60.5 | 1.6 |
| 2 1 −8 | 1.8380 | 49.56 | 2 | 155.5 | 1.6 | 75.4 | 2.4 |
| 1 1 8 | 1.7858 | 51.11 | 2 | 113.9 | 0.8 | 52.6 | 1.1 |
| 2 −1 7 | 1.7825 | 51.21 | 2 | 95.4 | 0.6 | 52.5 | 1.1 |
| 2 0 7 | 1.7516 | 52.18 | 2 | 137.5 | 1.1 | 80.3 | 2.5 |
| −1 1 9 | 1.7471 | 52.32 | 2 | 90.2 | 0.5 | 53.8 | 1.1 |
| −3 2 2 | 1.7325 | 52.80 | 2 | 89.0 | 0.5 | 57.5 | 1.3 |
| 0 4 −8 | 1.6579 | 55.37 | 2 | 98.3 | 0.5 | 63.9 | 1.4 |
| 1 −4 7 | 1.6572 | 55.40 | 2 | 104.0 | 0.6 | 60.0 | 1.3 |
| 2 −1 8 | 1.6479 | 55.74 | 2 | 104.7 | 0.6 | 70.5 | 1.7 |
| 2 4 −1 | 1.6443 | 55.87 | 2 | 108.8 | 0.6 | 57.5 | 1.1 |
| −3 2 4 | 1.6400 | 56.03 | 2 | 94.7 | 0.5 | 69.1 | 1.6 |
| 2 4 0 | 1.6136 | 57.03 | 2 | 106.2 | 0.6 | 58.0 | 1.1 |
| 3 2 −6 | 1.6030 | 57.44 | 2 | 112.3 | 0.6 | 63.6 | 1.3 |
| 1 −5 3 | 1.5961 | 57.71 | 2 | 119.4 | 0.7 | 63.7 | 1.3 |
| 1 −5 4 | 1.5745 | 58.58 | 2 | 86.9 | 0.3 | 61.6 | 1.2 |
| 1 0 −11 | 1.5453 | 59.80 | 2 | 78.1 | 0.3 | 59.2 | 1.1 |
| 1 1 −12 | 1.4508 | 64.14 | 2 | 95.1 | 0.3 | 76.4 | 1.6 |
| 1 0 −12 | 1.4208 | 65.66 | 2 | 61.7 | 0.1 | 75.2 | 1.5 |
| 2 4 4 | 1.4006 | 66.73 | 2 | 86.8 | 0.3 | 71.4 | 1.4 |
| 4 1 −4 | 1.3953 | 67.02 | 2 | 77.6 | 0.2 | 74.4 | 1.5 |
| −4 1 4 | 1.3854 | 67.56 | 2 | 104.3 | 0.4 | 67.5 | 1.2 |
| 1 −6 2 | 1.3508 | 69.53 | 2 | 74.6 | 0.2 | 73.6 | 1.4 |

### Limits

As a test, six supercells were drawn from the harmonic phonons' own distribution of displacements, with zero-point motion. This is the rms force that the harmonic constants miss in them, as a share of the whole, at the first of 100, 300 and 600 K where it passes 40%. The test's supercell is smaller than the phonons', and has harmonic constants of its own. A large share need not shift an element's mean frequency much.

| T (K) | All atoms of S5 | O | Ca | Ge | Kr |
| --- | --- | --- | --- | --- | --- |
| 100 | 75% | 80% | 25% | 18% | 71% |

Texture, absorption, anomalous scattering and diffuse scattering are left out. The peaks' angles have no error bar, since the learned potential's relaxed structure is too far from DFT's for their lines to be compared. No thermal expansion could be calculated for S5, so its cell is the static one, and a warm sample's lines would shift. The neutron pattern is the nuclei's alone, with no magnetic lines. For these phonons DFT's structure of S5 was relaxed afresh in the learned potential, which changed it by 4.6% in volume and up to 0.57 Å in an atom's place. Only the thermal motion and expansion come from the result, which can differ from the search's structure too. With the force constants interpolated between the supercell's own wave vectors, S5 has imaginary modes down to 0.32i THz, which are left out of any sum that meets them. At q = (1/2, 1/2, 1/2) in the conventional cell's reciprocal axes, interpolation gives 0.32i THz, and a supercell that holds that wave vector gives 0.27i THz. So the potential has a weak instability there, and values that hang on the lowest modes are unsure. In S5 75% of the rms force at 100 K isn't harmonic, so its values at that temperature and above are rough. No separate long-range electric term is added to the phonons, so the splitting of longitudinal from transverse optical modes is missing at Γ and rough near it.

Relaxed in the learned potential, S5 has the same structure as S36, with no atom over 0.01 Å from its counterpart. So the thermal motion and expansion here are that one structure's, and can't tell those polymorphs apart.

## Local structure and the atoms' vibrations of polymorph S5

The phonons here are calculated in the learned interatomic potential that was used for the structure search.

Total scattering and X-ray absorption fine structure see distances between atoms, blurred by vibration. Neighbours tend to move together, so the blur is less than their separate motions would give. For two atoms joined by the unit vector d, the mean square relative displacement is σ² = d·U₁·d + d·U₂·d − 2⟨(d·u₁)(d·u₂)⟩, where U is an atom's own mean square displacement and the last term is summed over all the phonons with their phases.

### Polymorph S5

The phonons are the learned potential's, from a supercell of 2115 atoms and a mesh of 12×8×4 wave vectors. Distances are those of its static structure, with no thermal expansion.

#### Near contacts

Each row is a set of contacts that symmetry makes equal, in the first shell of its two elements. Two elements are listed if their shortest distance is within 1.25 times the larger of their nearest-neighbour distances. A shell ends at the widest gap in their distances that begins within 1.35 times the shortest. σ² is in Å². The last column is the share of the two atoms' separate motion at 300 K that their moving together removes.

| Pair | Length (Å) | In the primitive cell | σ² at 20 K | σ² at 100 K | σ² at 200 K | σ² at 300 K | σ² at 450 K | σ² at 600 K | Correlation |
| --- | --- | --- | --- | --- | --- | --- | --- | --- | --- |
| O–O | 1.204 | 1 | 0.0013 | 0.0013 | 0.0013 | 0.0013 | 0.0013 | 0.0014 | 100% |
| O–O | 1.205 | 1 | 0.0013 | 0.0013 | 0.0013 | 0.0013 | 0.0013 | 0.0014 | 99% |
| O–O | 1.208 | 1 | 0.0013 | 0.0013 | 0.0013 | 0.0013 | 0.0013 | 0.0014 | 100% |
| O–O | 1.343 | 1 | 0.0023 | 0.0023 | 0.0024 | 0.0025 | 0.0028 | 0.0032 | 95% |
| O–O | 1.347 | 1 | 0.0023 | 0.0024 | 0.0024 | 0.0025 | 0.0028 | 0.0033 | 97% |
| O–O | 1.351 | 1 | 0.0019 | 0.0019 | 0.0019 | 0.0019 | 0.0020 | 0.0021 | 98% |
| Ca–O | 2.190 | 1 | 0.0029 | 0.0031 | 0.0035 | 0.0043 | 0.0056 | 0.0070 | 74% |
| Ca–O | 2.207 | 1 | 0.0033 | 0.0036 | 0.0044 | 0.0055 | 0.0074 | 0.0094 | 78% |
| Ca–O | 2.222 | 1 | 0.0033 | 0.0034 | 0.0039 | 0.0047 | 0.0061 | 0.0077 | 80% |
| Ca–O | 2.233 | 1 | 0.0034 | 0.0036 | 0.0044 | 0.0054 | 0.0073 | 0.0093 | 89% |
| Ca–O | 2.247 | 1 | 0.0041 | 0.0051 | 0.0069 | 0.0092 | 0.0129 | 0.0168 | 87% |
| Ca–O | 2.259 | 1 | 0.0035 | 0.0038 | 0.0046 | 0.0058 | 0.0079 | 0.0101 | 69% |
| Ca–O | 2.262 | 1 | 0.0038 | 0.0040 | 0.0048 | 0.0060 | 0.0082 | 0.0105 | 82% |
| Ca–O | 2.262 | 1 | 0.0036 | 0.0038 | 0.0046 | 0.0058 | 0.0078 | 0.0100 | 76% |
| Ca–O | 2.262 | 1 | 0.0035 | 0.0038 | 0.0046 | 0.0058 | 0.0078 | 0.0100 | 80% |
| Ca–O | 2.264 | 1 | 0.0036 | 0.0038 | 0.0045 | 0.0056 | 0.0076 | 0.0097 | 78% |
| Ca–O | 2.269 | 1 | 0.0039 | 0.0041 | 0.0050 | 0.0062 | 0.0085 | 0.0109 | 78% |
| Ca–O | 2.285 | 1 | 0.0039 | 0.0041 | 0.0049 | 0.0062 | 0.0084 | 0.0107 | 82% |
| Ca–O | 2.303 | 1 | 0.0039 | 0.0043 | 0.0056 | 0.0072 | 0.0100 | 0.0129 | 66% |
| Ca–O | 2.304 | 1 | 0.0042 | 0.0054 | 0.0076 | 0.0102 | 0.0144 | 0.0187 | 72% |
| Ca–O | 2.309 | 1 | 0.0040 | 0.0044 | 0.0055 | 0.0070 | 0.0096 | 0.0124 | 83% |
| Ca–O | 2.323 | 1 | 0.0042 | 0.0044 | 0.0053 | 0.0067 | 0.0092 | 0.0118 | 78% |
| Ca–O | 2.330 | 1 | 0.0041 | 0.0051 | 0.0073 | 0.0098 | 0.0139 | 0.0181 | 60% |
| Ca–O | 2.332 | 1 | 0.0044 | 0.0047 | 0.0059 | 0.0076 | 0.0105 | 0.0136 | 84% |
| Ca–O | 2.334 | 1 | 0.0044 | 0.0052 | 0.0069 | 0.0091 | 0.0127 | 0.0165 | 64% |
| Ca–O | 2.356 | 1 | 0.0044 | 0.0047 | 0.0060 | 0.0077 | 0.0106 | 0.0137 | 62% |
| Ca–O | 2.359 | 1 | 0.0043 | 0.0046 | 0.0059 | 0.0076 | 0.0104 | 0.0135 | 67% |
| Ca–O | 2.360 | 1 | 0.0040 | 0.0046 | 0.0063 | 0.0084 | 0.0117 | 0.0152 | 63% |
| Ca–O | 2.368 | 1 | 0.0040 | 0.0045 | 0.0061 | 0.0079 | 0.0111 | 0.0143 | 70% |
| Ca–O | 2.371 | 1 | 0.0046 | 0.0050 | 0.0064 | 0.0083 | 0.0115 | 0.0148 | 69% |
| Ca–O | 2.376 | 1 | 0.0046 | 0.0053 | 0.0069 | 0.0091 | 0.0127 | 0.0166 | 57% |
| Ca–O | 2.380 | 1 | 0.0051 | 0.0057 | 0.0076 | 0.0101 | 0.0142 | 0.0185 | 67% |
| Ca–O | 2.396 | 1 | 0.0048 | 0.0053 | 0.0068 | 0.0089 | 0.0125 | 0.0162 | 67% |
| Ca–O | 2.398 | 1 | 0.0050 | 0.0054 | 0.0069 | 0.0091 | 0.0127 | 0.0166 | 67% |
| Ca–O | 2.398 | 1 | 0.0050 | 0.0057 | 0.0077 | 0.0103 | 0.0145 | 0.0189 | 74% |
| Ca–O | 2.414 | 1 | 0.0053 | 0.0059 | 0.0079 | 0.0106 | 0.0149 | 0.0195 | 63% |
| Ca–O | 2.415 | 1 | 0.0053 | 0.0057 | 0.0074 | 0.0098 | 0.0138 | 0.0180 | 68% |
| Ca–O | 2.421 | 1 | 0.0048 | 0.0067 | 0.0103 | 0.0144 | 0.0207 | 0.0272 | 40% |
| Ca–O | 2.423 | 1 | 0.0054 | 0.0069 | 0.0100 | 0.0137 | 0.0196 | 0.0257 | 46% |
| Ca–O | 2.428 | 1 | 0.0046 | 0.0052 | 0.0070 | 0.0093 | 0.0130 | 0.0169 | 61% |
| Ca–O | 2.431 | 1 | 0.0056 | 0.0075 | 0.0112 | 0.0154 | 0.0222 | 0.0292 | 58% |
| Ca–O | 2.441 | 1 | 0.0058 | 0.0064 | 0.0086 | 0.0116 | 0.0165 | 0.0216 | 67% |
| Ca–O | 2.445 | 1 | 0.0055 | 0.0062 | 0.0084 | 0.0113 | 0.0161 | 0.0210 | 65% |
| Ca–O | 2.471 | 1 | 0.0060 | 0.0086 | 0.0135 | 0.0190 | 0.0276 | 0.0364 | 43% |
| Ca–O | 2.475 | 1 | 0.0056 | 0.0063 | 0.0087 | 0.0117 | 0.0167 | 0.0218 | 83% |
| Ca–O | 2.477 | 1 | 0.0062 | 0.0077 | 0.0113 | 0.0156 | 0.0224 | 0.0295 | 54% |
| Ca–O | 2.485 | 1 | 0.0070 | 0.0081 | 0.0119 | 0.0165 | 0.0239 | 0.0314 | 59% |
| Ca–O | 2.487 | 1 | 0.0063 | 0.0073 | 0.0106 | 0.0146 | 0.0209 | 0.0274 | 54% |
| Ca–O | 2.511 | 1 | 0.0079 | 0.0095 | 0.0145 | 0.0203 | 0.0295 | 0.0389 | 52% |
| Ca–O | 2.514 | 1 | 0.0060 | 0.0071 | 0.0104 | 0.0143 | 0.0205 | 0.0269 | 62% |
| Ca–O | 2.523 | 1 | 0.0068 | 0.0084 | 0.0126 | 0.0175 | 0.0253 | 0.0333 | 56% |
| Ca–O | 2.531 | 1 | 0.0067 | 0.0090 | 0.0142 | 0.0200 | 0.0290 | 0.0383 | 60% |
| Ca–O | 2.532 | 1 | 0.0070 | 0.0092 | 0.0143 | 0.0201 | 0.0292 | 0.0384 | 37% |
| Ca–O | 2.550 | 1 | 0.0064 | 0.0078 | 0.0115 | 0.0159 | 0.0229 | 0.0301 | 57% |
| Ca–O | 2.556 | 1 | 0.0070 | 0.0089 | 0.0136 | 0.0190 | 0.0276 | 0.0364 | 55% |
| Ca–O | 2.610 | 1 | 0.0073 | 0.0094 | 0.0145 | 0.0204 | 0.0296 | 0.0390 | 40% |
| Ca–O | 2.649 | 1 | 0.0097 | 0.0163 | 0.0282 | 0.0409 | 0.0604 | 0.0801 | 6% |
| Ca–O | 2.709 | 1 | 0.0095 | 0.0142 | 0.0240 | 0.0348 | 0.0513 | 0.0679 | 47% |
| Ca–O | 2.717 | 1 | 0.0087 | 0.0131 | 0.0219 | 0.0316 | 0.0464 | 0.0614 | 1% |
| Ca–O | 2.732 | 1 | 0.0077 | 0.0100 | 0.0156 | 0.0221 | 0.0322 | 0.0424 | 17% |
| Ca–O | 2.744 | 1 | 0.0096 | 0.0144 | 0.0245 | 0.0355 | 0.0524 | 0.0694 | 41% |
| Ca–O | 2.820 | 1 | 0.0184 | 0.0517 | 0.0988 | 0.1468 | 0.2192 | 0.2919 | −31% |
| Ca–O | 2.887 | 1 | 0.0103 | 0.0186 | 0.0329 | 0.0480 | 0.0711 | 0.0943 | −20% |
| Ca–O | 2.952 | 1 | 0.0048 | 0.0056 | 0.0081 | 0.0111 | 0.0158 | 0.0206 | 75% |
| Ge–O | 1.724 | 1 | 0.0016 | 0.0016 | 0.0017 | 0.0018 | 0.0021 | 0.0024 | 93% |
| Ge–O | 1.728 | 1 | 0.0016 | 0.0016 | 0.0017 | 0.0018 | 0.0020 | 0.0024 | 89% |
| Ge–O | 1.730 | 1 | 0.0016 | 0.0017 | 0.0017 | 0.0018 | 0.0021 | 0.0024 | 93% |
| Ge–O | 1.732 | 1 | 0.0017 | 0.0017 | 0.0017 | 0.0018 | 0.0020 | 0.0024 | 95% |
| Ge–O | 1.734 | 1 | 0.0017 | 0.0017 | 0.0017 | 0.0018 | 0.0021 | 0.0024 | 91% |
| Ge–O | 1.735 | 1 | 0.0017 | 0.0017 | 0.0017 | 0.0018 | 0.0021 | 0.0024 | 93% |
| Ge–O | 1.748 | 1 | 0.0017 | 0.0018 | 0.0018 | 0.0020 | 0.0023 | 0.0027 | 95% |
| Ge–O | 1.756 | 1 | 0.0018 | 0.0018 | 0.0018 | 0.0020 | 0.0023 | 0.0027 | 90% |
| Ge–O | 1.759 | 1 | 0.0018 | 0.0018 | 0.0019 | 0.0020 | 0.0024 | 0.0028 | 88% |
| Ge–O | 1.761 | 1 | 0.0018 | 0.0018 | 0.0018 | 0.0020 | 0.0023 | 0.0027 | 90% |
| Ge–O | 1.762 | 1 | 0.0018 | 0.0018 | 0.0018 | 0.0020 | 0.0023 | 0.0027 | 90% |
| Ge–O | 1.762 | 1 | 0.0018 | 0.0018 | 0.0018 | 0.0020 | 0.0023 | 0.0027 | 91% |
| Ge–O | 1.773 | 1 | 0.0018 | 0.0019 | 0.0019 | 0.0021 | 0.0025 | 0.0029 | 92% |
| Ge–O | 1.776 | 1 | 0.0019 | 0.0019 | 0.0020 | 0.0021 | 0.0025 | 0.0030 | 88% |
| Ge–O | 1.782 | 1 | 0.0019 | 0.0019 | 0.0020 | 0.0022 | 0.0026 | 0.0031 | 89% |
| Ge–O | 1.791 | 1 | 0.0019 | 0.0020 | 0.0020 | 0.0022 | 0.0026 | 0.0032 | 94% |
| Kr–O | 3.230 | 1 | 0.0108 | 0.0258 | 0.0484 | 0.0716 | 0.1066 | 0.1418 | 63% |
| Kr–O | 3.310 | 1 | 0.0094 | 0.0184 | 0.0335 | 0.0493 | 0.0732 | 0.0972 | 40% |
| Kr–O | 3.355 | 1 | 0.0090 | 0.0219 | 0.0407 | 0.0599 | 0.0892 | 0.1185 | 29% |
| Kr–O | 3.416 | 1 | 0.0157 | 0.0431 | 0.0831 | 0.1237 | 0.1849 | 0.2463 | 67% |
| Kr–O | 3.430 | 1 | 0.0184 | 0.0424 | 0.0805 | 0.1195 | 0.1785 | 0.2376 | 72% |
| Kr–O | 3.459 | 1 | 0.0104 | 0.0252 | 0.0469 | 0.0693 | 0.1032 | 0.1372 | 47% |
| Kr–O | 3.471 | 1 | 0.0146 | 0.0328 | 0.0614 | 0.0908 | 0.1354 | 0.1801 | 41% |
| Kr–O | 3.537 | 1 | 0.0150 | 0.0398 | 0.0757 | 0.1124 | 0.1678 | 0.2234 | 21% |
| Kr–O | 3.562 | 1 | 0.0241 | 0.0653 | 0.1262 | 0.1880 | 0.2812 | 0.3745 | 51% |
| Kr–O | 3.563 | 1 | 0.0118 | 0.0299 | 0.0562 | 0.0832 | 0.1241 | 0.1650 | 29% |
| Kr–O | 3.577 | 1 | 0.0216 | 0.0601 | 0.1158 | 0.1724 | 0.2578 | 0.3434 | 52% |
| Kr–O | 3.587 | 1 | 0.0232 | 0.0731 | 0.1428 | 0.2133 | 0.3192 | 0.4253 | 25% |
| Kr–O | 3.592 | 1 | 0.0256 | 0.0717 | 0.1391 | 0.2073 | 0.3102 | 0.4132 | 50% |
| Kr–O | 3.595 | 1 | 0.0209 | 0.0655 | 0.1276 | 0.1905 | 0.2850 | 0.3796 | 27% |
| Kr–O | 3.614 | 1 | 0.0271 | 0.0782 | 0.1520 | 0.2268 | 0.3394 | 0.4521 | 60% |
| Kr–O | 3.619 | 1 | 0.0138 | 0.0443 | 0.0858 | 0.1278 | 0.1910 | 0.2543 | 14% |
| Kr–O | 3.620 | 1 | 0.0259 | 0.0739 | 0.1435 | 0.2140 | 0.3201 | 0.4264 | 48% |
| Kr–O | 3.631 | 1 | 0.0284 | 0.0843 | 0.1641 | 0.2449 | 0.3665 | 0.4883 | 57% |
| Kr–O | 3.636 | 1 | 0.0095 | 0.0223 | 0.0412 | 0.0606 | 0.0901 | 0.1198 | 22% |
| Kr–O | 3.639 | 1 | 0.0261 | 0.0758 | 0.1475 | 0.2201 | 0.3293 | 0.4387 | 53% |
| Kr–O | 3.641 | 1 | 0.0133 | 0.0416 | 0.0799 | 0.1187 | 0.1773 | 0.2360 | 16% |
| Kr–O | 3.655 | 1 | 0.0228 | 0.0618 | 0.1193 | 0.1777 | 0.2657 | 0.3539 | 39% |
| Kr–O | 3.682 | 1 | 0.0283 | 0.0870 | 0.1696 | 0.2532 | 0.3790 | 0.5049 | 44% |
| Kr–O | 3.713 | 1 | 0.0358 | 0.1215 | 0.2389 | 0.3571 | 0.5349 | 0.7128 | 51% |
| Kr–O | 3.746 | 1 | 0.0110 | 0.0295 | 0.0556 | 0.0823 | 0.1227 | 0.1633 | 24% |
| Kr–O | 3.764 | 1 | 0.0135 | 0.0416 | 0.0802 | 0.1194 | 0.1784 | 0.2375 | 26% |
| Kr–O | 3.811 | 1 | 0.0191 | 0.0653 | 0.1271 | 0.1896 | 0.2836 | 0.3777 | 6% |
| Kr–O | 3.820 | 1 | 0.0425 | 0.1523 | 0.3003 | 0.4493 | 0.6731 | 0.8971 | 21% |
| Kr–O | 3.831 | 1 | 0.0475 | 0.1811 | 0.3580 | 0.5358 | 0.8030 | 1.0702 | 3% |
| Kr–O | 3.865 | 1 | 0.0480 | 0.1801 | 0.3558 | 0.5325 | 0.7980 | 1.0636 | 22% |
| Kr–O | 3.872 | 1 | 0.0368 | 0.1250 | 0.2456 | 0.3673 | 0.5501 | 0.7330 | 28% |
| Kr–O | 3.877 | 1 | 0.0406 | 0.1578 | 0.3116 | 0.4662 | 0.6986 | 0.9310 | −3% |
| Kr–O | 3.895 | 1 | 0.0110 | 0.0333 | 0.0638 | 0.0948 | 0.1414 | 0.1882 | 8% |
| Kr–O | 3.931 | 1 | 0.0383 | 0.1360 | 0.2679 | 0.4006 | 0.6002 | 0.7998 | 28% |
| Kr–O | 4.018 | 1 | 0.0178 | 0.0595 | 0.1153 | 0.1718 | 0.2568 | 0.3421 | 3% |
| Kr–O | 4.076 | 1 | 0.0416 | 0.1532 | 0.3023 | 0.4522 | 0.6776 | 0.9031 | −1% |
| Kr–O | 4.167 | 1 | 0.0212 | 0.0738 | 0.1441 | 0.2151 | 0.3218 | 0.4287 | 24% |
| Kr–O | 4.173 | 1 | 0.0159 | 0.0489 | 0.0941 | 0.1400 | 0.2092 | 0.2786 | 5% |
| Ca–Kr | 3.400 | 1 | 0.0086 | 0.0232 | 0.0444 | 0.0659 | 0.0985 | 0.1311 | 25% |
| Ca–Kr | 3.461 | 1 | 0.0110 | 0.0361 | 0.0702 | 0.1047 | 0.1567 | 0.2088 | 1% |
| Ca–Kr | 3.721 | 1 | 0.0094 | 0.0280 | 0.0540 | 0.0804 | 0.1202 | 0.1601 | 14% |
| Ca–Kr | 3.888 | 1 | 0.0166 | 0.0644 | 0.1268 | 0.1897 | 0.2841 | 0.3786 | 6% |
| Ca–Kr | 4.182 | 1 | 0.0088 | 0.0268 | 0.0517 | 0.0770 | 0.1151 | 0.1532 | 4% |
| Ca–Kr | 4.196 | 1 | 0.0124 | 0.0426 | 0.0832 | 0.1242 | 0.1858 | 0.2476 | 8% |
| Kr–Kr | 3.699 | 1 | 0.0081 | 0.0226 | 0.0437 | 0.0651 | 0.0974 | 0.1298 | 61% |
| Kr–Kr | 3.781 | 1 | 0.0101 | 0.0310 | 0.0607 | 0.0906 | 0.1356 | 0.1807 | 66% |
| Kr–Kr | 3.790 | 1 | 0.0106 | 0.0336 | 0.0657 | 0.0981 | 0.1469 | 0.1957 | 68% |
| Kr–Kr | 3.826 | 1 | 0.0118 | 0.0393 | 0.0771 | 0.1153 | 0.1726 | 0.2301 | 73% |
| Kr–Kr | 3.866 | 1 | 0.0131 | 0.0460 | 0.0905 | 0.1354 | 0.2028 | 0.2703 | 57% |
| Kr–Kr | 3.903 | 1 | 0.0116 | 0.0383 | 0.0751 | 0.1123 | 0.1681 | 0.2241 | 38% |
| Kr–Kr | 3.955 | 1 | 0.0202 | 0.0808 | 0.1603 | 0.2400 | 0.3597 | 0.4795 | 43% |
| Kr–Kr | 4.114 | 1 | 0.0247 | 0.1027 | 0.2039 | 0.3054 | 0.4579 | 0.6104 | 30% |
| Kr–Kr | 4.123 | 1 | 0.0214 | 0.0859 | 0.1704 | 0.2552 | 0.3825 | 0.5099 | 28% |
| Kr–Kr | 4.321 | 1 | 0.0665 | 0.3111 | 0.6208 | 0.9307 | 1.3958 | 1.8610 | −6% |
| Kr–Kr | 4.340 | 1 | 0.0480 | 0.2185 | 0.4355 | 0.6529 | 0.9790 | 1.3053 | 0% |
| Kr–Kr | 4.374 | 1 | 0.0356 | 0.1561 | 0.3109 | 0.4659 | 0.6986 | 0.9313 | −1% |
| Kr–Kr | 4.486 | 1 | 0.0503 | 0.2298 | 0.4582 | 0.6869 | 1.0301 | 1.3734 | −6% |
| Kr–Kr | 4.496 | 1 | 0.0475 | 0.2158 | 0.4302 | 0.6449 | 0.9671 | 1.2894 | −6% |

Where a shell is narrow, a measurement sees its thermal σ² and the static variance of its lengths added together. By kind, and split at any gap of over 0.2 Å, these are:

| Pair | Contacts in the primitive cell | Mean length (Å) | Static variance (Å²) | Thermal σ² at 20 K (Å²) | At 300 K | Range of lengths (Å) | Range of σ² at 300 K |
| --- | --- | --- | --- | --- | --- | --- | --- |
| O–O | 6 | 1.276 | 0.0050 | 0.0017 | 0.0018 | 1.204 to 1.351 | 0.0013 to 0.0025 |
| Ca–O | 58 | 2.436 | 0.0289 | 0.0056 | 0.0156 | 2.190 to 2.952 | 0.0043 to 0.1468 |
| Ge–O | 16 | 1.753 | 0.0004 | 0.0018 | 0.0020 | 1.724 to 1.791 | 0.0018 to 0.0022 |
| Kr–O | 38 | 3.684 | 0.0477 | 0.0228 | 0.2097 | 3.230 to 4.173 | 0.0493 to 0.5358 |
| Ca–Kr from 3.40 Å | 2 | 3.430 | 0.0009 | 0.0098 | 0.0853 | 3.400 to 3.461 | 0.0659 to 0.1047 |
| Ca–Kr from 3.72 Å | 2 | 3.804 | 0.0070 | 0.0130 | 0.1350 | 3.721 to 3.888 | 0.0804 to 0.1897 |
| Ca–Kr from 4.18 Å | 2 | 4.189 | 0.0000 | 0.0106 | 0.1006 | 4.182 to 4.196 | 0.0770 to 0.1242 |
| Kr–Kr | 14 | 4.077 | 0.0735 | 0.0271 | 0.3428 | 3.699 to 4.496 | 0.0651 to 0.9307 |

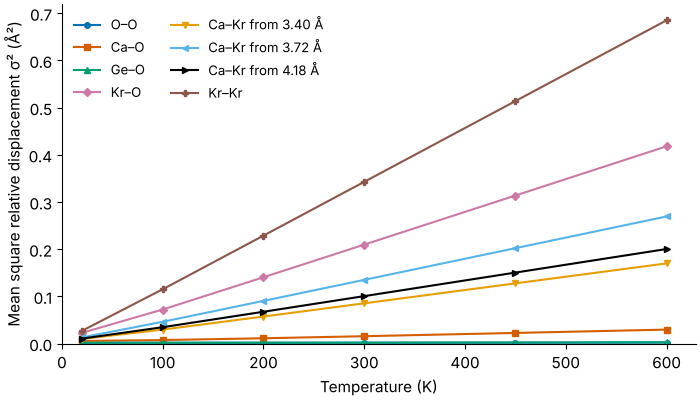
The mean σ² of each kind of near contact in S5. A stiff bond has a small value that rises slowly.

#### Pair distribution

Every pair within 13.5 Å adds a Gaussian of variance σ² at its distance. With ρᵢⱼ(r) the pairs of two elements per Å and per atom, each counted from both of its atoms, ρ the atoms per Å³ and w an element's weight, G(r) = Σ wᵢ·wⱼ·ρᵢⱼ(r)/(⟨w⟩²·r) − 4πr·ρ. Here ρ = 1/18.975. For X-rays w is taken as the atomic number, and for neutrons it is the natural element's scattering length in pymatgen's table. At 300 K, in 1/Å²:

| r (Å) | X-rays | neutrons |
| --- | --- | --- |
| 1.20 | −0.48 | 0.33 |
| 1.30 | −0.71 | −0.34 |
| 1.40 | −0.81 | −0.52 |
| 1.50 | −0.99 | −0.99 |
| 1.60 | −1.04 | −1.03 |
| 1.70 | 0.91 | 1.43 |
| 1.80 | 0.89 | 1.42 |
| 1.90 | −1.20 | −1.19 |
| 2.00 | −1.30 | −1.29 |
| 2.10 | −1.16 | −1.11 |
| 2.20 | −0.37 | −0.12 |
| 2.30 | 0.23 | 0.54 |
| 2.40 | 0.04 | 0.31 |
| 2.50 | −0.53 | −0.32 |
| 2.60 | −0.98 | −0.74 |
| 2.70 | −1.08 | −0.37 |
| 2.80 | −0.99 | 0.09 |
| 2.90 | −0.44 | 0.41 |
| 3.00 | 0.59 | 0.78 |
| 3.10 | 0.65 | 0.51 |
| 3.20 | 0.28 | 0.33 |
| 3.30 | 0.34 | 0.34 |
| 3.40 | 0.71 | 0.36 |
| 3.50 | 1.05 | 0.37 |
| 3.60 | 1.27 | 0.38 |
| 3.70 | 1.27 | 0.36 |
| 3.80 | 0.96 | 0.31 |
| 3.90 | 0.62 | 0.32 |
| 4.00 | 0.66 | 0.51 |
| 4.10 | 0.67 | 0.61 |
| 4.20 | 0.54 | 0.55 |
| 4.30 | 0.36 | 0.44 |
| 4.40 | 0.28 | 0.47 |
| 4.50 | 0.20 | 0.51 |
| 4.60 | 0.02 | 0.31 |
| 4.70 | −0.07 | 0.09 |
| 4.80 | −0.08 | −0.01 |
| 4.90 | −0.24 | −0.08 |
| 5.00 | −0.60 | −0.20 |
| 5.10 | −0.97 | −0.42 |
| 5.20 | −1.02 | −0.53 |
| 5.30 | −0.69 | −0.36 |
| 5.40 | −0.17 | 0.06 |
| 5.50 | 0.27 | 0.49 |
| 5.60 | 0.42 | 0.71 |
| 5.70 | 0.64 | 0.89 |
| 5.80 | 0.76 | 0.87 |
| 5.90 | 0.43 | 0.47 |
| 6.00 | 0.18 | 0.12 |
| 6.10 | −0.06 | −0.12 |
| 6.20 | −0.19 | −0.24 |
| 6.30 | 0.04 | −0.15 |
| 6.40 | 0.42 | 0.02 |
| 6.50 | 0.55 | 0.15 |
| 6.60 | 0.49 | 0.20 |
| 6.70 | 0.34 | 0.14 |
| 6.80 | 0.24 | 0.08 |
| 6.90 | 0.19 | 0.07 |
| 7.00 | 0.13 | 0.06 |
| 7.10 | 0.06 | 0.06 |
| 7.20 | 0.03 | 0.09 |
| 7.30 | 0.09 | 0.15 |
| 7.40 | 0.20 | 0.23 |
| 7.50 | 0.19 | 0.26 |
| 7.60 | −0.03 | 0.14 |
| 7.70 | −0.24 | −0.01 |
| 7.80 | −0.32 | −0.09 |
| 7.90 | −0.31 | −0.13 |
| 8.00 | −0.26 | −0.13 |

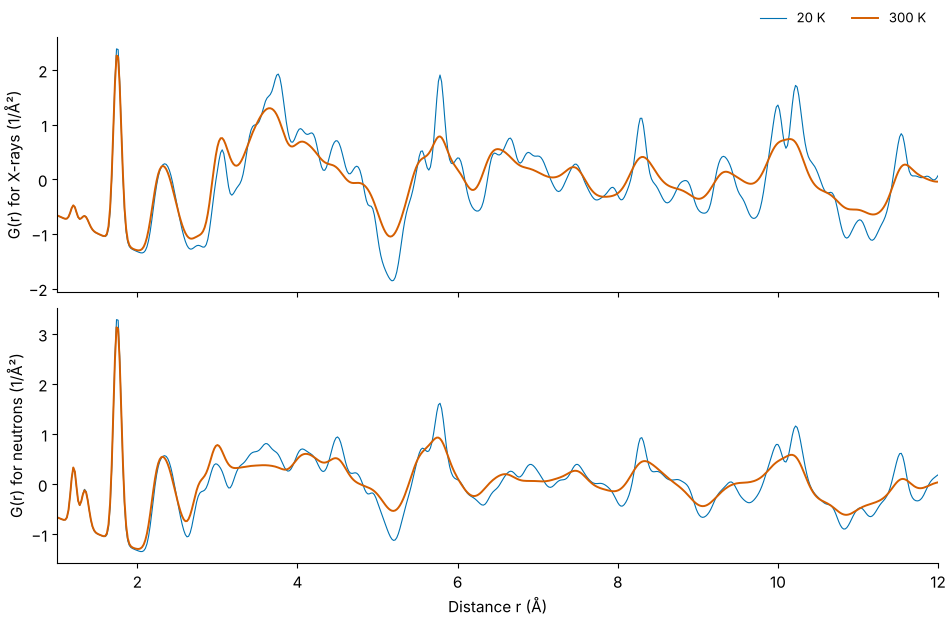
The reduced pair distribution function of S5 at 20 and 300 K, weighted for X-rays and for neutrons. The peaks' widths come from harmonic vibration alone, with no instrument's blur.

#### Kinetic energies and isotopes

An atom's kinetic energy K is half of its share of every mode's energy, and its mean force constant is its mass times its mean square angular frequency. K exceeds the classical 3kT/2 by an amount that, when hot, goes as the force constant over the mass, so among one element's sites the stiffest draws the heavy isotopes most. Modes too soft to count elsewhere are given their classical energy here. For a nominal isotope one unit heavier than the element's mean mass m, whether or not it has one, ln β = (K/kT − 3/2)/(m + 1), to first order in the mass. For the first site below at 300 K that is (60.217/25.852 − 1.5)/(16.00 + 1) = 48.79×10⁻³. Between two phases at equilibrium the difference of their 1000 ln β is the vibrational part of the fractionation, per thousand. In the heaviest elements the nucleus's size matters more.

| Element | Atoms | Nearest neighbour (Å) | K at 20 K (meV) | K at 300 K | K at 600 K | Force constant (N/m) | 1000 ln β at 300 K | At 600 K |
| --- | --- | --- | --- | --- | --- | --- | --- | --- |
| O | 1 | 1.343 | 42.785 | 60.217 | 90.398 | 353 | 48.79 | 14.61 |
| O | 1 | 1.791 | 36.916 | 52.205 | 84.908 | 193 | 30.55 | 8.36 |
| O | 1 | 1.762 | 41.830 | 54.785 | 86.373 | 232 | 36.42 | 10.03 |
| O | 1 | 1.773 | 37.342 | 52.711 | 85.242 | 203 | 31.70 | 8.74 |
| O | 1 | 1.762 | 42.612 | 55.690 | 86.945 | 248 | 38.48 | 10.68 |
| O | 1 | 1.748 | 39.133 | 54.039 | 86.029 | 224 | 34.73 | 9.64 |
| O | 1 | 1.204 | 30.783 | 57.627 | 90.800 | 410 | 42.89 | 15.07 |
| O | 1 | 1.208 | 28.481 | 57.087 | 90.423 | 398 | 41.66 | 14.64 |
| O | 1 | 1.732 | 44.821 | 56.921 | 87.654 | 267 | 41.29 | 11.49 |
| O | 1 | 1.351 | 31.652 | 52.352 | 85.853 | 232 | 30.89 | 9.44 |
| O | 1 | 1.756 | 40.981 | 54.406 | 86.185 | 228 | 35.56 | 9.82 |
| O | 1 | 1.724 | 41.457 | 56.399 | 87.510 | 265 | 40.10 | 11.33 |
| O | 1 | 1.351 | 30.463 | 51.948 | 85.642 | 226 | 29.97 | 9.20 |
| O | 1 | 1.759 | 40.555 | 53.962 | 85.898 | 220 | 34.55 | 9.49 |
| O | 1 | 1.735 | 40.946 | 54.614 | 86.332 | 232 | 36.04 | 9.99 |
| O | 1 | 1.205 | 31.491 | 57.678 | 90.796 | 409 | 43.01 | 15.06 |
| O | 1 | 1.347 | 33.331 | 52.367 | 85.436 | 213 | 30.92 | 8.97 |
| O | 1 | 1.734 | 40.902 | 54.709 | 86.408 | 234 | 36.25 | 10.07 |
| O | 1 | 1.205 | 29.612 | 57.355 | 90.624 | 405 | 42.27 | 14.87 |
| O | 1 | 1.204 | 29.996 | 57.525 | 90.755 | 409 | 42.66 | 15.02 |
| O | 1 | 1.343 | 33.931 | 52.661 | 85.615 | 218 | 31.59 | 9.17 |
| O | 1 | 1.776 | 41.096 | 54.350 | 86.091 | 224 | 35.44 | 9.71 |
| O | 1 | 1.728 | 42.234 | 56.018 | 87.238 | 257 | 39.23 | 11.02 |
| O | 1 | 1.782 | 39.076 | 53.324 | 85.541 | 210 | 33.10 | 9.08 |
| O | 1 | 1.730 | 43.250 | 56.206 | 87.293 | 258 | 39.66 | 11.08 |
| O | 1 | 1.761 | 40.876 | 54.307 | 86.103 | 225 | 35.34 | 9.72 |
| O | 1 | 1.208 | 28.730 | 57.112 | 90.437 | 398 | 41.72 | 14.66 |
| Ca | 1 | 2.334 | 21.153 | 43.007 | 79.726 | 139 | 3.98 | 1.02 |
| Ca | 1 | 2.259 | 22.125 | 43.633 | 80.063 | 161 | 4.57 | 1.18 |
| Ca | 1 | 2.304 | 22.174 | 43.417 | 79.941 | 153 | 4.37 | 1.12 |
| Ca | 1 | 2.269 | 19.390 | 42.434 | 79.429 | 120 | 3.44 | 0.88 |
| Ca | 1 | 2.190 | 22.722 | 43.986 | 80.256 | 174 | 4.90 | 1.27 |
| Ca | 1 | 2.222 | 19.517 | 42.801 | 79.638 | 134 | 3.79 | 0.98 |
| Ca | 1 | 2.262 | 20.037 | 42.760 | 79.602 | 131 | 3.75 | 0.96 |
| Ca | 1 | 2.207 | 20.905 | 43.164 | 79.819 | 145 | 4.13 | 1.07 |
| Ca | 1 | 2.262 | 18.856 | 42.448 | 79.444 | 121 | 3.46 | 0.89 |
| Ge | 1 | 1.724 | 28.813 | 48.727 | 83.070 | 662 | 5.23 | 1.45 |
| Ge | 1 | 1.728 | 28.824 | 48.702 | 83.051 | 659 | 5.21 | 1.44 |
| Ge | 1 | 1.735 | 27.890 | 48.042 | 82.637 | 607 | 4.87 | 1.33 |
| Ge | 1 | 1.734 | 28.112 | 48.147 | 82.700 | 615 | 4.92 | 1.35 |
| Kr | 1 | 3.230 | 4.614 | 38.949 | 77.642 | 11 | 0.08 | 0.02 |
| Kr | 1 | 3.400 | 4.296 | 38.916 | 77.625 | 9 | 0.06 | 0.02 |
| Kr | 1 | 3.416 | 3.835 | 38.878 | 77.606 | 7 | 0.05 | 0.01 |
| Kr | 1 | 3.430 | 3.446 | 38.845 | 77.589 | 4 | 0.03 | 0.01 |
| Kr | 1 | 3.577 | 3.338 | 38.834 | 77.584 | 4 | 0.03 | 0.01 |

### Limits

As a test, six supercells were drawn from the harmonic phonons' own distribution of displacements, with zero-point motion. This is the rms force that the harmonic constants miss in them, as a share of the whole, at the first of 100, 300 and 600 K where it passes 40%. The test's supercell is smaller than the phonons', and has harmonic constants of its own. A large share need not shift an element's mean frequency much.

| T (K) | All atoms of S5 | O | Ca | Ge | Kr |
| --- | --- | --- | --- | --- | --- |
| 100 | 75% | 80% | 25% | 18% | 71% |

The motion is harmonic, so the peaks are symmetric. These values have no error bar of their own. For these phonons DFT's structure of S5 was relaxed afresh in the learned potential, which changed it by 4.6% in volume and up to 0.57 Å in an atom's place. The phonons are those of the result, which can differ from the search's structure too. With the force constants interpolated between the supercell's own wave vectors, S5 has imaginary modes down to 0.32i THz, which are left out of any sum that meets them. At q = (1/2, 1/2, 1/2) in the conventional cell's reciprocal axes, interpolation gives 0.32i THz, and a supercell that holds that wave vector gives 0.27i THz. So the potential has a weak instability there, and values that hang on the lowest modes are unsure. The potential has no spins, so magnetic order, its heat capacity and its coupling to the lattice are left out. In S5 75% of the rms force at 100 K isn't harmonic, so its values at that temperature and above are rough. No separate long-range electric term is added to the phonons, so the splitting of longitudinal from transverse optical modes is missing at Γ and rough near it. The Kr–O shell has no clear end, as the next distance after 4.173 Å is 4.317 Å. A shell ends at the widest gap in its distances that begins within 1.35 times the shortest. For loose contacts a small change of structure can move that end far, so their counts and means can't be compared between polymorphs. The Kr–O contacts stop at 4.173 Å, and the next is at 4.317 Å. The Kr–Kr contacts stop at 4.496 Å, and the next is at 5.416 Å.

Relaxed in the learned potential, S5 has the same structure as S36, with no atom over 0.01 Å from its counterpart. So these values are that one structure's, and can't tell those polymorphs apart.

## Optical properties of Ca9Ge4Kr5O27 in polymorph S5

It is one ordered structure, in space group P1.

#### Set-up

The cell has 45 atoms, and these vectors in Å, which fix the axes x, y and z and all fractional coordinates: a₁ = (5.7746, -0.0008, -0.0008); a₂ = (-0.2106, 8.2893, 0.0029); a₃ = (-2.0292, -3.7977, 17.0500). The ground state is that of r²SCAN+rVV10 in VASP, at 600 eV on a 3×2×1 mesh, with 348 valence electrons. No Hubbard U is added. The spins are in the lowest collinear order that was found for a cell of 45 atoms, with opposed sublattices.

```
       N       E                     dE             d eps       ncg     rms          rms(c)
DAV:   1    -0.457631741599E+03   -0.45763E+03   -0.37218E-04  3429   0.968E-02    0.272E-02
DAV:   2    -0.457631744433E+03   -0.28338E-05   -0.50223E-05  2790   0.499E-02    0.243E-02
DAV:   3    -0.457631742639E+03    0.17936E-05   -0.26277E-05  2808   0.303E-02    0.190E-02
DAV:   4    -0.457631739974E+03    0.26652E-05   -0.22760E-05  2763   0.285E-02    0.129E-02
DAV:   5    -0.457631740854E+03   -0.87995E-06   -0.95329E-06  2700   0.194E-02
   1 F= -.45763174E+03 E0= -.45763174E+03  d E =-.176351E-36  mag=    -2.0000
```

Its density was then held while many empty bands were found on other meshes. ε₂ is the sum of the squared dipoles of all the vertical transitions at each energy, broadened by Gaussians of 0.1 eV, since tetrahedra need too much memory in so large a cell. This treats electrons and holes as independent, so it has no excitons, no local fields and no transitions that need a phonon. These are the optical run's main settings.

```
ENCUT = 600
NBANDS = 407
ISMEAR = 0
SIGMA = 0.1
ISPIN = 2
METAGGA = R2SCAN
LUSE_VDW = True
BPARAM = 11.95
CPARAM = 0.0093
ICHARG = 11
LOPTICS = True
OMEGAMAX = 120
NEDOS = 12001
CSHIFT = 1e-06
```

#### Convergence

On the 3×2×1 mesh VASP's real part begins with the static tensor:

```
  frequency dependent      REAL DIELECTRIC FUNCTION (independent particle, no local field effects) density-density
     E(ev)        X           Y           Z
    0.000000    3.200001    2.894693    2.676291
```

On the 4×3×1 mesh VASP's real part begins with the static tensor:

```
  frequency dependent      REAL DIELECTRIC FUNCTION (independent particle, no local field effects) density-density
     E(ev)        X           Y           Z
    0.000000    3.204202    2.892975    2.676562
```

| Mesh | Distinct points | Bands | Complete to (eV) | Least direct gap (eV) | ε₁(0) along x | Along y | Along z | Mean |
| --- | --- | --- | --- | --- | --- | --- | --- | --- |
| 3×2×1 | 4 | 420 | 24.02 | 0.887 | 3.198 | 2.894 | 2.676 | 2.923 |
| 4×3×1 | 7 | 420 | 23.8 | 0.854 | 3.201 | 2.891 | 2.676 | 2.923 |

A run is complete up to its top band's lowest level, measured from the valence top. VASP rounds the number of bands up to suit its processors, so two meshes can have unlike numbers. The finer mesh is the one used from here on. As a check, the static limit was also summed directly from the dipoles at the mesh's points, as ε = 1 + (8π e²/V) Σ w r²/ΔE, where r² is the squared dipole as a mean over x, y and z, with e² = 14.400 eV Å, V = 816.19 Å³ and w each point's weight with its spins. That gives 2.923, against 2.925 from VASP. Up to 21 eV, where both runs are complete, this sum is 2.751 on the coarser mesh and 2.752 on the finer. The table shows how this sum and the oscillator strengths build up with the transitions' energy.

| Up to (eV) | ε₁(0) so far | Electrons' worth of strength |
| --- | --- | --- |
| 1 | 1.115 | 0.06 |
| 2 | 1.287 | 0.21 |
| 3 | 1.333 | 0.38 |
| 4 | 1.361 | 0.56 |
| 5 | 1.370 | 0.68 |
| 6 | 1.419 | 1.59 |
| 7 | 1.521 | 4.17 |
| 8 | 1.699 | 10.18 |
| 10 | 2.001 | 24.65 |
| 12 | 2.237 | 41.39 |
| 14 | 2.423 | 59.95 |
| 16 | 2.573 | 79.89 |
| 18 | 2.665 | 95.44 |
| 20 | 2.729 | 109.04 |
| 22 | 2.770 | 119.81 |
| 24 | 2.800 | 129.08 |
| 26 | 2.825 | 138.53 |
| 28 | 2.869 | 157.66 |
| 30 | 2.904 | 174.69 |
| all | 2.923 | 187.90 |

A complete set of bands would give about the cell's 348 electrons, so 160 are missing, all in transitions above 23.8 eV. One electron's strength at the energy ΔE adds (4π e² ħ²/mV)/ΔE² = 1.69 eV²/ΔE² to the static permittivity. So the permittivity here is too low, by at most 160 × 1.69/23.8² = 0.48, and by less as far as those transitions lie higher.

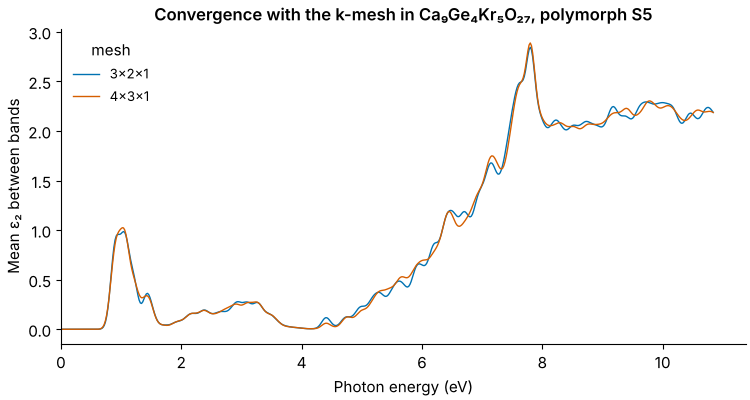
The mean ε₂ of transitions between bands on each k-mesh, as calculated, with no shift and no further smoothing.

#### The gap

The band edges were sought on the finer mesh and in a further run at the held density, at Γ and at the band edges' own points. These are VASP's levels in eV round the gap, where the edges and the least direct gap lie.

```
 spin component 1
 k-point     1 :       0.5000    0.3333    0.0000
  band No.  band energies     occupation
    172       0.8082      1.00000
    173       1.6788      1.00000
    174       2.5331      0.00000
    175       2.6160      0.00000
 spin component 2
 k-point     2 :       0.0000    0.0000    0.0000
  band No.  band energies     occupation
    174       0.9686      1.00000
    175       0.9939      1.00000
    176       2.4133      0.00000
    177       3.0775      0.00000
```

So r²SCAN+rVV10 has the valence top at (0.5, 0.333, 0), spin 1 and the conduction bottom at Γ, spin 2, and its gap is 2.4133 − 1.6788 = 0.734 eV. The least direct gap is 0.854 eV, at (0.5, 0.333, 0), spin 1.

A semilocal functional tends to make gaps too narrow, so the levels were calculated again in the hybrid HSE06. A gap needs fewer k-points than a spectrum does. It was run at 500 eV on a 3×2×1 mesh, with the band edges' own points added at no weight where the mesh lacks them. r²SCAN was run first with the same settings and no rVV10, to give the starting orbitals and a gap to compare with.

```
 spin component 1
 k-point     1 :       0.0000    0.0000    0.0000
  band No.  band energies     occupation
    172       1.0084      1.00000
    173       1.6394      1.00000
    174       2.5952      0.00000
    175       2.6367      0.00000
 k-point     2 :       0.3333    0.0000    0.0000
  band No.  band energies     occupation
    172       0.8685      1.00000
    173       1.6726      1.00000
    174       2.5748      0.00000
    175       2.6131      0.00000
 k-point     3 :       0.0000    0.5000    0.0000
  band No.  band energies     occupation
    172       0.9740      1.00000
    173       1.6337      1.00000
    174       2.5872      0.00000
    175       2.6560      0.00000
 k-point     4 :       0.3333    0.5000    0.0000
  band No.  band energies     occupation
    172       0.8693      1.00000
    173       1.6726      1.00000
    174       2.5571      0.00000
    175       2.6165      0.00000
 k-point     5 :       0.5000    0.3333    0.0000
  band No.  band energies     occupation
    172       0.8302      1.00000
    173       1.6868      1.00000
    174       2.5395      0.00000
    175       2.6154      0.00000
 spin component 2
 k-point     1 :       0.0000    0.0000    0.0000
  band No.  band energies     occupation
    174       0.9767      1.00000
    175       1.0117      1.00000
    176       2.4191      0.00000
    177       3.0751      0.00000
 k-point     2 :       0.3333    0.0000    0.0000
  band No.  band energies     occupation
    174       0.8580      1.00000
    175       0.9812      1.00000
    176       2.4245      0.00000
    177       3.0681      0.00000
 k-point     3 :       0.0000    0.5000    0.0000
  band No.  band energies     occupation
    174       0.9636      1.00000
    175       0.9751      1.00000
    176       2.4223      0.00000
    177       3.0738      0.00000
 k-point     4 :       0.3333    0.5000    0.0000
  band No.  band energies     occupation
    174       0.8599      1.00000
    175       0.9781      1.00000
    176       2.4233      0.00000
    177       3.0669      0.00000
 k-point     5 :       0.5000    0.3333    0.0000
  band No.  band energies     occupation
    174       0.8256      1.00000
    175       0.9808      1.00000
    176       2.4241      0.00000
    177       3.0648      0.00000
```

Its gap is 2.4191 − 1.6868 = 0.732 eV, and its least direct gap among these few points 0.853 eV. The hybrid then took these settings and cycles.

```
ENCUT = 500
NBANDS = 192
ISPIN = 2
GGA = PE
LHFCALC = True
HFSCREEN = 0.20787
PRECFOCK = Fast
```

```
       N       E                     dE             d eps       ncg     rms          rms(c)
DAV:   1    -0.356615454688E+03   -0.35662E+03   -0.52417E+00  6336   0.204E+01    0.565E+00
DAV:   2    -0.356737600458E+03   -0.12215E+00   -0.81966E-01  6080   0.389E+00    0.267E+00
DAV:   3    -0.356723904775E+03    0.13696E-01   -0.98269E-02  7104   0.157E+00    0.207E+00
DAV:   4    -0.356710150900E+03    0.13754E-01   -0.35683E-02  5648   0.740E-01    0.146E+00
DAV:   5    -0.356706342448E+03    0.38085E-02   -0.19499E-02  4832   0.369E-01    0.106E+00
DAV:   6    -0.356706009720E+03    0.33273E-03   -0.11656E-02  3968   0.232E-01    0.803E-01
DAV:   7    -0.356705985547E+03    0.24172E-04   -0.67131E-03  3856   0.230E-01    0.607E-01
DAV:   8    -0.356705625091E+03    0.36046E-03   -0.38761E-03  4144   0.213E-01
   1 F= -.35670563E+03 E0= -.35670563E+03  d E =-.136740E-32  mag=    -2.0000
```

These are its levels at every point that was run.

```
 spin component 1
 k-point     1 :       0.0000    0.0000    0.0000
  band No.  band energies     occupation
    172       0.2542      1.00000
    173       1.2389      1.00000
    174       3.0510      0.00000
    175       3.2514      0.00000
 k-point     2 :       0.3333    0.0000    0.0000
  band No.  band energies     occupation
    172       0.1026      1.00000
    173       1.2629      1.00000
    174       2.9820      0.00000
    175       3.2686      0.00000
 k-point     3 :       0.0000    0.5000    0.0000
  band No.  band energies     occupation
    172       0.2134      1.00000
    173       1.2356      1.00000
    174       3.0524      0.00000
    175       3.1949      0.00000
 k-point     4 :       0.3333    0.5000    0.0000
  band No.  band energies     occupation
    172       0.1029      1.00000
    173       1.2636      1.00000
    174       2.9729      0.00000
    175       3.2458      0.00000
 k-point     5 :       0.5000    0.3333    0.0000
  band No.  band energies     occupation
    172       0.0661      1.00000
    173       1.2734      1.00000
    174       2.9526      0.00000
    175       3.2588      0.00000
 spin component 2
 k-point     1 :       0.0000    0.0000    0.0000
  band No.  band energies     occupation
    174       0.2533      1.00000
    175       0.5067      1.00000
    176       2.9715      0.00000
    177       3.8208      0.00000
 k-point     2 :       0.3333    0.0000    0.0000
  band No.  band energies     occupation
    174       0.1009      1.00000
    175       0.5052      1.00000
    176       2.9823      0.00000
    177       3.8116      0.00000
 k-point     3 :       0.0000    0.5000    0.0000
  band No.  band energies     occupation
    174       0.2096      1.00000
    175       0.5006      1.00000
    176       2.9746      0.00000
    177       3.8188      0.00000
 k-point     4 :       0.3333    0.5000    0.0000
  band No.  band energies     occupation
    174       0.1005      1.00000
    175       0.5049      1.00000
    176       2.9809      0.00000
    177       3.8095      0.00000
 k-point     5 :       0.5000    0.3333    0.0000
  band No.  band energies     occupation
    174       0.0685      1.00000
    175       0.5068      1.00000
    176       2.9833      0.00000
    177       3.8070      0.00000
```

The valence top lies at (0.5, 0.333, 0) in spin 1 and the conduction bottom at (0.5, 0.333, 0) in spin 1, so the gap is 2.9526 − 1.2734 = 1.679 eV. Among these points the least direct gap is 1.679 eV, at (0.5, 0.333, 0). At the same settings the hybrid thus changes the gap by +0.947 eV. Those settings, with no rVV10, a lower cutoff and fewer points, take the gap from r²SCAN+rVV10's 0.734 to 0.732 eV, which no error bar here covers. Against the gap of the spectrum's own bands, HSE06's lies 1.6792 − 0.7345 = 0.9447 eV higher. Moving all their empty levels up by that puts their least direct gap at 0.854 + 0.945 = 1.80 eV.

These are the gaps within each spin, from the levels of those two runs.

| Spin | r²SCAN (eV) | HSE06 (eV) | Change |
| --- | --- | --- | --- |
| 1 | 0.853 | 1.679 | +0.826 |
| 2 | 1.407 | 2.465 | +1.058 |

For an error bar both were run again on a 2×1×1 mesh. First r²SCAN, then HSE06:

```
 spin component 1
 k-point     3 :       0.5000    0.3333    0.0000
  band No.  band energies     occupation
    172       0.8369      1.00000
    173       1.6854      1.00000
    174       2.5424      0.00000
    175       2.6154      0.00000
 spin component 2
 k-point     1 :       0.0000    0.0000    0.0000
  band No.  band energies     occupation
    174       0.9789      1.00000
    175       1.0182      1.00000
    176       2.4174      0.00000
    177       3.0737      0.00000
```

```
 spin component 1
 k-point     3 :       0.5000    0.3333    0.0000
  band No.  band energies     occupation
    172       0.0781      1.00000
    173       1.2760      1.00000
    174       2.9557      0.00000
    175       3.2580      0.00000
```

Here the gaps are 2.4174 − 1.6854 = 0.732 eV and 2.9557 − 1.2760 = 1.680 eV, so the hybrid's change is +0.948 eV. HSE06's gaps on the two meshes differ by |1.6792 − 1.6797| = 0.0005 eV.

Spin–orbit coupling was left out, since no p, d or f shell of arsenic or a heavier element makes up 5% of either band edge.

#### Which transitions are allowed

A transition's oscillator strength along an axis is f = ΔE |r|² / (ħ²/2m), with r the dipole between its two states, read from VASP's file WAVEDER. It is added up over degenerate levels, for one spin. ħ²/2m is 3.810 eV Å². Here and below, physical constants are CODATA's. V1 is the highest filled band and C1 the lowest empty one. Here a transition counts as allowed if f reaches 0.05 along some axis, as forbidden if it stays under 0.001, and as weak in between. These are the lowest at the points of the further run, among those from at most the 11 highest filled bands to at most the 7 lowest empty ones, with r²SCAN+rVV10's own energies.

At (0.5, 0.333, 0):

| ΔE (eV) | Spin | From | To | r² along x, y, z (Å²) | f along x | f along y | f along z | Kind |
| --- | --- | --- | --- | --- | --- | --- | --- | --- |
| 0.854 | 1 | V1 (O p 96%) | C1 (O p 96%) | 0.9982, 0.0492, 0.0713 | 0.2238 | 0.0110 | 0.0160 | allowed |
| 0.937 | 1 | V1 (O p 96%) | C2 (O p 96%) | 0.1574, 0.0076, 0.0109 | 0.0387 | 0.0019 | 0.0027 | weak |
| 1.065 | 1 | V1 (O p 96%) | C3 (O p 97%) | 0.1249, 0.3267, 0.0309 | 0.0349 | 0.0913 | 0.0086 | allowed |
| 1.271 | 1 | V1 (O p 96%) | C4 (O p 97%) | 0.0298, 0.0397, 0.0513 | 0.0100 | 0.0132 | 0.0171 | weak |
| 1.359 | 1 | V1 (O p 96%) | C5 (O p 97%) | 0.1940, 0.1351, 0.1200 | 0.0692 | 0.0482 | 0.0428 | allowed |
| 1.443 | 2 | V1 (O p 97%) | C1 (O p 96%) | 0.0009, 0.0000, 0.0011 | 0.0004 | 0.0000 | 0.0004 | forbidden |
| 1.616 | 2 | V2 (O p 95%) | C1 (O p 96%) | 0.0155, 0.0003, 0.0163 | 0.0066 | 0.0001 | 0.0069 | weak |
| 1.714 | 2 | V3 (O p 95%) | C1 (O p 96%) | 0.0012, 0.0006, 0.0018 | 0.0005 | 0.0003 | 0.0008 | forbidden |
| 1.725 | 1 | V2 (O p 95%) | C1 (O p 96%) | 0.0034, 0.0024, 0.0061 | 0.0015 | 0.0011 | 0.0028 | weak |
| 1.808 | 1 | V2 (O p 95%) | C2 (O p 96%) | 0.0023, 0.0006, 0.0015 | 0.0011 | 0.0003 | 0.0007 | weak |
| 1.823 | 1 | V3 (O p 95%) | C1 (O p 96%) | 0.0011, 0.0020, 0.0035 | 0.0005 | 0.0009 | 0.0017 | weak |
| 1.831 | 2 | V4 (O p 94%) | C1 (O p 96%) | 0.0034, 0.0003, 0.0037 | 0.0016 | 0.0002 | 0.0018 | weak |

At Γ:

| ΔE (eV) | Spin | From | To | r² along x, y, z (Å²) | f along x | f along y | f along z | Kind |
| --- | --- | --- | --- | --- | --- | --- | --- | --- |
| 0.964 | 1 | V1 (O p 96%) | C1 (O p 96%) | 0.0001, 0.2727, 0.0257 | 0.0000 | 0.0690 | 0.0065 | allowed |
| 1.003 | 1 | V1 (O p 96%) | C2 (O p 96%) | 0.0206, 0.2427, 0.0948 | 0.0054 | 0.0639 | 0.0250 | allowed |
| 1.115 | 1 | V1 (O p 96%) | C3 (O p 97%) | 0.0097, 0.2110, 0.0153 | 0.0028 | 0.0617 | 0.0045 | allowed |
| 1.171 | 1 | V1 (O p 96%) | C4 (O p 98%) | 0.5427, 0.0003, 0.1076 | 0.1669 | 0.0001 | 0.0331 | allowed |
| 1.419 | 2 | V1 (O p 97%) | C1 (O p 96%) | 0.0047, 0.0002, 0.0117 | 0.0018 | 0.0001 | 0.0044 | weak |
| 1.445 | 2 | V2 (O p 97%) | C1 (O p 96%) | 0.0034, 0.0001, 0.0008 | 0.0013 | 0.0000 | 0.0003 | weak |
| 1.498 | 1 | V1 (O p 96%) | C5 (O p 97%) | 0.1201, 0.0813, 0.0357 | 0.0473 | 0.0320 | 0.0140 | weak |
| 1.544 | 2 | V3 (O p 95%) | C1 (O p 96%) | 0.0003, 0.0007, 0.0166 | 0.0001 | 0.0003 | 0.0067 | weak |
| 1.607 | 1 | V2 (O p 96%) | C1 (O p 96%) | 0.0030, 0.0000, 0.0000 | 0.0013 | 0.0000 | 0.0000 | weak |
| 1.646 | 1 | V2 (O p 96%) | C2 (O p 96%) | 0.0006, 0.0027, 0.0025 | 0.0003 | 0.0012 | 0.0011 | weak |
| 1.720 | 1 | V3 (O p 96%) | C1 (O p 96%) | 0.0015, 0.0003, 0.0016 | 0.0007 | 0.0001 | 0.0007 | forbidden |
| 1.732 | 2 | V4 (O p 93%) | C1 (O p 96%) | 0.0017, 0.0011, 0.0016 | 0.0008 | 0.0005 | 0.0007 | forbidden |

The lowest transition, at (0.5, 0.333, 0), goes from O p 96% to O p 96%. It is allowed, with f = 0.224 along x.

#### The spectrum

These are rows of VASP's imaginary part, every 0.1 eV and then every 0.5, on the 4×3×1 mesh, from just under the gap, before any shift.

```
  frequency dependent IMAGINARY DIELECTRIC FUNCTION (independent particle, no local field effects) density-density
     E(ev)      X         Y         Z
    0.600000    0.001232    0.000087    0.000095
    0.700000    0.080193    0.007066    0.006656
    0.800000    0.806826    0.116154    0.083236
    0.900000    1.662845    0.566900    0.273954
    1.000000    1.267472    1.401555    0.367432
    1.100000    0.944812    1.481674    0.297869
    1.200000    1.020586    0.387027    0.271161
    1.300000    0.583688    0.192832    0.242984
    1.400000    0.406333    0.293435    0.266540
    1.500000    0.343539    0.227428    0.238660
    1.600000    0.105804    0.053033    0.116453
    1.700000    0.044894    0.018746    0.065364
    1.800000    0.046677    0.020928    0.060907
    1.900000    0.077596    0.041192    0.094293
    2.000000    0.110334    0.056379    0.107276
    2.100000    0.169387    0.078664    0.158663
    2.200000    0.207259    0.100526    0.178100
    2.300000    0.265106    0.090095    0.163854
    2.400000    0.317478    0.087419    0.160509
    2.500000    0.239291    0.077027    0.159868
    2.600000    0.250211    0.068630    0.179797
    2.700000    0.362178    0.061769    0.163008
    2.800000    0.466283    0.057029    0.149116
    2.900000    0.554608    0.066589    0.146990
    3.000000    0.550263    0.065392    0.123216
    3.100000    0.650374    0.059290    0.104777
    3.200000    0.676418    0.047665    0.093285
    3.300000    0.602629    0.045447    0.119593
    3.400000    0.365369    0.040908    0.115968
    3.500000    0.305854    0.033922    0.093878
    3.600000    0.170192    0.028766    0.072745
    3.700000    0.054718    0.019092    0.045823
    3.800000    0.024243    0.011641    0.039182
    3.900000    0.019376    0.007671    0.030448
    4.000000    0.012755    0.004851    0.017312
    4.100000    0.005258    0.002747    0.009652
    4.200000    0.005552    0.002654    0.008258
    4.300000    0.050187    0.003863    0.011710
    4.400000    0.151495    0.007848    0.021424
    4.500000    0.083672    0.013447    0.016623
    4.600000    0.034514    0.048665    0.021954
    4.700000    0.114187    0.131151    0.059455
    4.800000    0.164184    0.111545    0.089265
    4.900000    0.151123    0.153817    0.101010
    5.000000    0.199378    0.213687    0.168729
    5.100000    0.227646    0.229817    0.214610
    5.200000    0.352217    0.339105    0.268014
    5.300000    0.389256    0.454066    0.315858
    5.400000    0.406225    0.414131    0.378983
    5.500000    0.436780    0.446854    0.400750
    5.600000    0.413110    0.583809    0.504861
    5.700000    0.469681    0.567144    0.514423
    5.800000    0.559921    0.504351    0.546244
    5.900000    0.688272    0.637726    0.601242
    6.000000    0.718692    0.807873    0.575957
    6.100000    0.720953    0.796914    0.605131
    6.200000    0.882471    0.860800    0.623858
    6.300000    0.992297    1.103942    0.643760
    6.400000    1.228482    1.454180    0.733229
    6.500000    1.278912    1.393897    0.773152
    6.600000    1.162442    1.107312    0.876021
    6.700000    1.143483    1.060791    1.027794
    6.800000    1.268367    1.098330    1.184471
    6.900000    1.411348    1.296827    1.324676
    7.000000    1.496417    1.475239    1.400663
    7.100000    1.798722    1.782981    1.433879
    7.200000    1.950719    1.866956    1.399698
    7.300000    1.814903    1.704840    1.349450
    7.400000    1.832845    1.985980    1.403476
    7.500000    2.181532    2.497091    1.689414
    7.600000    2.611638    2.886723    1.808316
    7.700000    2.465120    2.794616    2.431924
    7.800000    2.129467    2.606184    3.928075
    7.900000    2.148155    2.427285    2.772452
    8.000000    2.277421    2.236959    1.879507
    8.100000    2.231644    2.137596    1.825718
    8.200000    2.181132    2.150442    1.861324
    8.300000    2.260673    2.021959    1.959020
    8.400000    2.295833    1.934940    1.900107
    8.500000    2.353059    1.956681    1.837655
    8.600000    2.264143    1.951255    1.868015
    8.700000    2.241259    2.003687    1.898266
    8.800000    2.257935    2.017385    1.934975
    8.900000    2.255757    1.986340    1.951129
    9.000000    2.362418    1.977768    1.898689
    9.100000    2.476487    2.006146    1.941688
    9.200000    2.460753    2.037989    2.050483
    9.300000    2.364935    2.034045    2.187937
    9.400000    2.372698    2.101680    2.219946
    9.500000    2.284329    2.129092    2.088575
    9.600000    2.322636    2.180880    2.011884
    9.700000    2.488246    2.201307    2.094154
    9.800000    2.574475    2.155000    2.173245
    9.900000    2.389779    2.184293    2.167584
   10.000000    2.256609    2.330151    2.142659
   10.100000    2.217467    2.394244    2.154362
   10.200000    2.224254    2.269053    2.114414
   10.300000    2.158093    2.158522    2.065478
   10.400000    2.198357    2.105447    2.032458
   10.500000    2.343386    2.129442    2.046125
   10.600000    2.480367    2.122337    2.028555
   10.700000    2.535589    2.096442    1.943703
   10.800000    2.538122    2.048322    2.001059
   11.000000    2.250392    1.991837    1.939704
   11.500000    1.887092    1.858318    1.740135
   12.000000    1.747971    1.792221    1.656965
   12.500000    1.826612    2.046771    1.774195
   13.000000    2.178286    2.031148    1.881596
   13.500000    2.074576    1.849300    1.818839
   14.000000    1.909301    1.772975    1.872489
   14.500000    1.960048    1.789017    1.737538
   15.000000    1.769939    1.950720    1.808075
   15.500000    1.996974    2.043080    1.915608
   16.000000    1.251084    1.362750    1.329435
   16.500000    1.212995    1.358914    1.274155
   17.000000    1.160861    1.376448    1.203124
   17.500000    1.056947    1.136273    1.033363
   18.000000    1.013729    1.132028    1.037489
   18.500000    0.942372    1.133184    0.999600
   19.000000    0.895497    0.995408    0.953818
   19.500000    0.870499    0.928499    0.905668
   20.000000    0.794260    0.828297    0.858966
   20.500000    0.724619    0.683501    0.738825
   21.000000    0.659320    0.651416    0.672744
   21.500000    0.663330    0.604304    0.649980
   22.000000    0.590445    0.549813    0.602982
   22.500000    0.573807    0.537940    0.562617
   23.000000    0.535137    0.540681    0.563419
   23.500000    0.501603    0.488849    0.521566
```

Every transition under 30 eV was moved up by the 0.945 eV that brings the gap to HSE06's, with its dipole kept, and ε₁ was found again. That takes the mean static permittivity from 2.92 to 2.64, with principal values from 2.45 to 2.85.

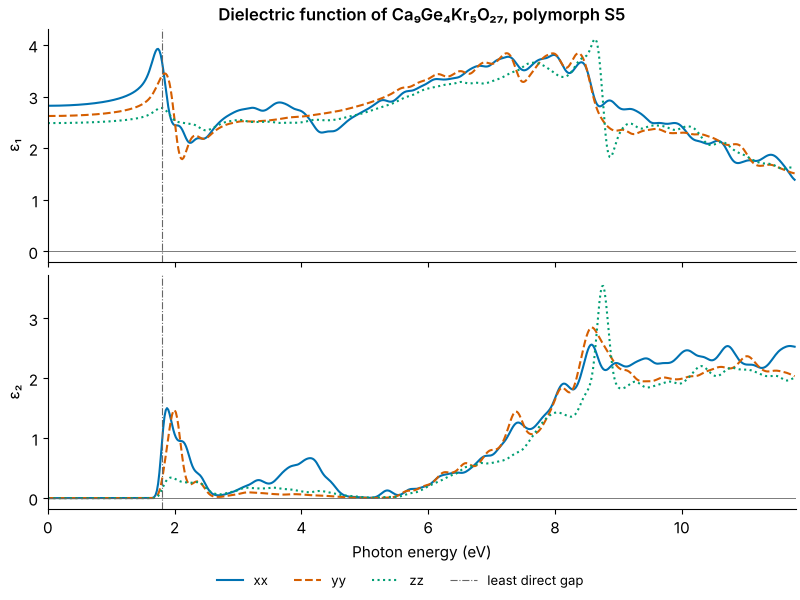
The real (top) and imaginary (bottom) diagonal parts of the dielectric tensor from independent transitions in r²SCAN+rVV10, moved up by 0.94 eV to HSE06's gap, smoothed by 0.05 eV.

The table gives the tensor that results, in the axes above, each value as a mean over 0.02 eV. The complex index is n + ik = √ε, the absorption coefficient is α = 4πk/λ, and the reflectance face on is |(√ε − 1)/(√ε + 1)|². In the table n, k and α are those of the mean of the tensor's diagonal, and R is the mean over its three principal polarisations.

| Energy (eV) | ε₁ xx | ε₁ yy | ε₁ zz | ε₁ xy | ε₁ xz | ε₁ yz | ε₂ xx | ε₂ yy | ε₂ zz | ε₂ xy | ε₂ xz | ε₂ yz | n | k | α (1/µm) | R (%) |
| --- | --- | --- | --- | --- | --- | --- | --- | --- | --- | --- | --- | --- | --- | --- | --- | --- |
| 0.0 | 2.82 | 2.62 | 2.49 | -0.04 | -0.07 | 0.07 | 0.00 | 0.00 | 0.00 | 0.00 | 0.00 | 0.00 | 1.626 | 0.000 | 0.00 | 5.7 |
| 0.5 | 2.84 | 2.64 | 2.49 | -0.04 | -0.08 | 0.07 | 0.00 | 0.00 | 0.00 | 0.00 | 0.00 | 0.00 | 1.631 | 0.000 | 0.00 | 5.7 |
| 0.8 | 2.88 | 2.66 | 2.51 | -0.04 | -0.09 | 0.08 | 0.00 | 0.00 | 0.00 | 0.00 | 0.00 | 0.00 | 1.638 | 0.000 | 0.00 | 5.8 |
| 0.9 | 2.90 | 2.67 | 2.51 | -0.05 | -0.10 | 0.09 | 0.00 | 0.00 | 0.00 | 0.00 | 0.00 | 0.00 | 1.642 | 0.000 | 0.00 | 5.9 |
| 1.0 | 2.92 | 2.69 | 2.52 | -0.05 | -0.10 | 0.09 | 0.00 | 0.00 | 0.00 | 0.00 | 0.00 | 0.00 | 1.647 | 0.000 | 0.00 | 6.0 |
| 1.1 | 2.95 | 2.71 | 2.53 | -0.06 | -0.11 | 0.10 | 0.00 | 0.00 | 0.00 | 0.00 | 0.00 | 0.00 | 1.653 | 0.000 | 0.00 | 6.0 |
| 1.2 | 2.99 | 2.73 | 2.54 | -0.06 | -0.12 | 0.11 | 0.00 | 0.00 | 0.00 | 0.00 | 0.00 | 0.00 | 1.660 | 0.000 | 0.00 | 6.1 |
| 1.3 | 3.05 | 2.76 | 2.56 | -0.07 | -0.14 | 0.12 | 0.00 | 0.00 | 0.00 | 0.00 | 0.00 | 0.00 | 1.669 | 0.000 | 0.00 | 6.3 |
| 1.4 | 3.12 | 2.80 | 2.58 | -0.09 | -0.16 | 0.14 | 0.00 | 0.00 | 0.00 | 0.00 | 0.00 | 0.00 | 1.683 | 0.000 | 0.00 | 6.5 |
| 1.5 | 3.23 | 2.85 | 2.60 | -0.11 | -0.20 | 0.16 | 0.00 | 0.00 | 0.00 | 0.00 | 0.00 | 0.00 | 1.702 | 0.000 | 0.00 | 6.7 |
| 1.6 | 3.46 | 2.95 | 2.65 | -0.16 | -0.27 | 0.21 | 0.00 | 0.00 | 0.00 | 0.00 | 0.00 | 0.00 | 1.737 | 0.000 | 0.00 | 7.2 |
| 1.7 | 3.95 | 3.14 | 2.73 | -0.27 | -0.43 | 0.30 | 0.00 | 0.00 | 0.00 | 0.00 | 0.00 | 0.00 | 1.809 | 0.000 | 0.00 | 8.2 |
| 1.8 | 3.84 | 3.43 | 2.81 | -0.21 | -0.42 | 0.41 | 1.43 | 0.31 | 0.19 | -0.39 | -0.45 | 0.20 | 1.841 | 0.175 | 3.18 | 9.3 |
| 1.9 | 2.68 | 3.47 | 2.68 | 0.24 | -0.01 | 0.32 | 1.58 | 1.00 | 0.35 | -0.35 | -0.55 | 0.46 | 1.739 | 0.281 | 5.42 | 8.9 |
| 2.0 | 2.41 | 2.56 | 2.53 | 0.20 | 0.06 | -0.02 | 1.00 | 1.69 | 0.33 | 0.09 | -0.26 | 0.60 | 1.611 | 0.313 | 6.34 | 7.5 |
| 2.1 | 2.47 | 1.62 | 2.50 | -0.10 | -0.07 | -0.26 | 0.96 | 0.82 | 0.27 | 0.04 | -0.36 | 0.29 | 1.499 | 0.227 | 4.83 | 5.4 |
| 2.2 | 2.08 | 2.03 | 2.47 | -0.14 | 0.15 | -0.10 | 0.85 | 0.19 | 0.26 | -0.11 | -0.42 | 0.14 | 1.489 | 0.146 | 3.25 | 4.7 |
| 2.3 | 2.15 | 2.28 | 2.47 | -0.09 | 0.20 | -0.06 | 0.44 | 0.26 | 0.26 | -0.27 | -0.30 | 0.24 | 1.520 | 0.105 | 2.44 | 4.7 |
| 2.4 | 2.20 | 2.20 | 2.39 | 0.13 | 0.29 | -0.20 | 0.41 | 0.29 | 0.27 | -0.32 | -0.27 | 0.25 | 1.508 | 0.108 | 2.63 | 4.8 |
| 2.5 | 2.18 | 2.17 | 2.33 | 0.26 | 0.33 | -0.26 | 0.19 | 0.11 | 0.16 | -0.13 | -0.09 | 0.10 | 1.494 | 0.052 | 1.32 | 4.1 |
| 2.6 | 2.36 | 2.30 | 2.39 | 0.17 | 0.22 | -0.18 | 0.06 | 0.02 | 0.08 | 0.00 | 0.00 | 0.01 | 1.533 | 0.017 | 0.45 | 4.4 |
| 2.7 | 2.50 | 2.39 | 2.45 | 0.11 | 0.16 | -0.13 | 0.04 | 0.02 | 0.06 | 0.00 | -0.01 | 0.00 | 1.565 | 0.013 | 0.35 | 4.8 |
| 2.8 | 2.60 | 2.45 | 2.51 | 0.08 | 0.14 | -0.10 | 0.06 | 0.03 | 0.08 | 0.00 | -0.02 | -0.01 | 1.588 | 0.018 | 0.51 | 5.2 |
| 2.9 | 2.67 | 2.49 | 2.53 | 0.08 | 0.15 | -0.07 | 0.09 | 0.05 | 0.10 | -0.01 | -0.01 | 0.00 | 1.601 | 0.026 | 0.77 | 5.3 |
| 3.0 | 2.73 | 2.51 | 2.56 | 0.07 | 0.14 | -0.05 | 0.14 | 0.06 | 0.13 | 0.00 | 0.01 | 0.01 | 1.613 | 0.034 | 1.05 | 5.5 |
| 3.1 | 2.76 | 2.53 | 2.53 | 0.07 | 0.13 | -0.05 | 0.19 | 0.10 | 0.18 | 0.00 | 0.04 | 0.02 | 1.615 | 0.048 | 1.52 | 5.6 |
| 3.2 | 2.79 | 2.51 | 2.51 | 0.06 | 0.10 | -0.07 | 0.23 | 0.10 | 0.17 | 0.01 | 0.07 | 0.03 | 1.614 | 0.051 | 1.65 | 5.6 |
| 3.3 | 2.77 | 2.52 | 2.51 | 0.05 | 0.05 | -0.07 | 0.32 | 0.09 | 0.16 | 0.00 | 0.08 | 0.01 | 1.614 | 0.059 | 1.96 | 5.6 |
| 3.4 | 2.71 | 2.53 | 2.51 | 0.05 | 0.02 | -0.07 | 0.27 | 0.08 | 0.16 | 0.00 | 0.04 | 0.00 | 1.608 | 0.053 | 1.84 | 5.5 |
| 3.5 | 2.79 | 2.54 | 2.52 | 0.05 | 0.02 | -0.05 | 0.23 | 0.07 | 0.17 | 0.00 | 0.04 | -0.01 | 1.618 | 0.049 | 1.73 | 5.6 |
| 3.6 | 2.89 | 2.56 | 2.49 | 0.05 | 0.00 | -0.04 | 0.30 | 0.07 | 0.18 | 0.00 | 0.03 | 0.00 | 1.627 | 0.056 | 2.03 | 5.7 |
| 3.7 | 2.88 | 2.57 | 2.49 | 0.06 | -0.03 | -0.04 | 0.43 | 0.06 | 0.15 | 0.00 | 0.01 | 0.00 | 1.629 | 0.065 | 2.45 | 5.8 |
| 3.8 | 2.83 | 2.60 | 2.50 | 0.06 | -0.03 | -0.05 | 0.52 | 0.06 | 0.15 | 0.00 | -0.04 | -0.01 | 1.627 | 0.075 | 2.89 | 5.8 |
| 3.9 | 2.74 | 2.60 | 2.49 | 0.07 | 0.02 | -0.03 | 0.55 | 0.07 | 0.13 | 0.01 | -0.07 | -0.01 | 1.618 | 0.077 | 3.04 | 5.7 |
| 4.0 | 2.74 | 2.61 | 2.50 | 0.07 | 0.06 | -0.03 | 0.60 | 0.06 | 0.11 | 0.04 | -0.04 | -0.01 | 1.620 | 0.079 | 3.22 | 5.8 |
| 4.1 | 2.61 | 2.63 | 2.52 | 0.04 | 0.06 | -0.03 | 0.67 | 0.05 | 0.09 | 0.05 | 0.00 | 0.00 | 1.610 | 0.084 | 3.50 | 5.7 |
| 4.2 | 2.43 | 2.65 | 2.56 | 0.02 | 0.02 | -0.02 | 0.67 | 0.05 | 0.11 | 0.04 | -0.01 | -0.01 | 1.597 | 0.086 | 3.65 | 5.5 |
| 4.3 | 2.28 | 2.66 | 2.55 | 0.01 | 0.04 | -0.01 | 0.47 | 0.04 | 0.12 | 0.03 | -0.03 | 0.00 | 1.581 | 0.067 | 2.93 | 5.2 |
| 4.4 | 2.33 | 2.68 | 2.54 | 0.00 | 0.04 | -0.02 | 0.33 | 0.04 | 0.10 | 0.02 | -0.02 | 0.01 | 1.588 | 0.049 | 2.20 | 5.2 |
| 4.5 | 2.32 | 2.70 | 2.55 | 0.01 | 0.05 | -0.03 | 0.24 | 0.03 | 0.08 | 0.00 | -0.02 | 0.01 | 1.589 | 0.037 | 1.69 | 5.2 |
| 4.6 | 2.38 | 2.72 | 2.56 | 0.02 | 0.06 | -0.03 | 0.09 | 0.02 | 0.06 | 0.00 | -0.01 | 0.00 | 1.599 | 0.018 | 0.83 | 5.3 |
| 4.7 | 2.50 | 2.75 | 2.60 | 0.02 | 0.05 | -0.02 | 0.03 | 0.01 | 0.04 | 0.01 | 0.00 | 0.00 | 1.618 | 0.009 | 0.42 | 5.6 |
| 4.8 | 2.60 | 2.78 | 2.63 | 0.02 | 0.04 | -0.02 | 0.02 | 0.01 | 0.04 | 0.00 | 0.01 | 0.00 | 1.634 | 0.007 | 0.32 | 5.8 |
| 4.9 | 2.66 | 2.82 | 2.65 | 0.02 | 0.03 | -0.02 | 0.02 | 0.01 | 0.02 | 0.00 | 0.00 | 0.00 | 1.647 | 0.005 | 0.23 | 6.0 |
| 5.0 | 2.73 | 2.85 | 2.69 | 0.02 | 0.03 | -0.02 | 0.01 | 0.00 | 0.01 | 0.00 | 0.00 | 0.00 | 1.660 | 0.002 | 0.12 | 6.2 |
| 5.1 | 2.80 | 2.89 | 2.73 | 0.02 | 0.02 | -0.02 | 0.00 | 0.00 | 0.01 | 0.00 | 0.00 | 0.00 | 1.676 | 0.002 | 0.08 | 6.4 |
| 5.2 | 2.89 | 2.94 | 2.77 | 0.02 | 0.01 | -0.01 | 0.02 | 0.00 | 0.01 | 0.00 | 0.00 | 0.00 | 1.693 | 0.003 | 0.17 | 6.6 |
| 5.3 | 2.95 | 2.98 | 2.81 | 0.02 | 0.01 | -0.01 | 0.12 | 0.01 | 0.02 | -0.01 | -0.04 | 0.01 | 1.708 | 0.014 | 0.75 | 6.8 |
| 5.4 | 2.88 | 3.04 | 2.85 | 0.04 | 0.05 | -0.02 | 0.13 | 0.01 | 0.02 | -0.01 | -0.03 | 0.01 | 1.710 | 0.015 | 0.84 | 6.9 |
| 5.5 | 2.95 | 3.11 | 2.90 | 0.05 | 0.04 | -0.02 | 0.04 | 0.02 | 0.02 | 0.00 | -0.01 | 0.01 | 1.729 | 0.008 | 0.43 | 7.1 |
| 5.6 | 3.08 | 3.18 | 2.97 | 0.05 | 0.02 | -0.02 | 0.07 | 0.10 | 0.04 | 0.01 | -0.03 | -0.01 | 1.755 | 0.019 | 1.09 | 7.5 |
| 5.7 | 3.11 | 3.17 | 3.01 | 0.04 | 0.05 | -0.01 | 0.16 | 0.13 | 0.08 | 0.01 | -0.05 | 0.01 | 1.761 | 0.035 | 2.03 | 7.6 |
| 5.8 | 3.13 | 3.25 | 3.05 | 0.05 | 0.07 | -0.03 | 0.14 | 0.13 | 0.09 | 0.00 | -0.02 | 0.01 | 1.773 | 0.034 | 2.00 | 7.8 |
| 5.9 | 3.21 | 3.30 | 3.13 | 0.07 | 0.07 | -0.03 | 0.19 | 0.19 | 0.14 | 0.02 | -0.03 | -0.01 | 1.792 | 0.048 | 2.87 | 8.1 |
| 6.0 | 3.26 | 3.33 | 3.16 | 0.07 | 0.09 | -0.03 | 0.20 | 0.22 | 0.20 | 0.04 | -0.01 | -0.02 | 1.804 | 0.057 | 3.47 | 8.3 |
| 6.1 | 3.35 | 3.42 | 3.18 | 0.04 | 0.07 | 0.00 | 0.30 | 0.27 | 0.25 | 0.07 | 0.02 | -0.02 | 1.824 | 0.075 | 4.65 | 8.6 |
| 6.2 | 3.33 | 3.44 | 3.21 | 0.01 | 0.06 | 0.02 | 0.38 | 0.42 | 0.29 | 0.03 | -0.02 | 0.03 | 1.827 | 0.100 | 6.28 | 8.7 |
| 6.3 | 3.33 | 3.37 | 3.24 | 0.05 | 0.13 | -0.05 | 0.40 | 0.43 | 0.35 | 0.01 | 0.01 | 0.04 | 1.824 | 0.108 | 6.89 | 8.6 |
| 6.4 | 3.36 | 3.43 | 3.24 | 0.06 | 0.09 | -0.04 | 0.43 | 0.42 | 0.39 | 0.04 | 0.09 | -0.03 | 1.832 | 0.113 | 7.32 | 8.8 |
| 6.5 | 3.37 | 3.52 | 3.30 | 0.06 | 0.03 | -0.01 | 0.42 | 0.51 | 0.44 | 0.06 | 0.07 | 0.01 | 1.847 | 0.124 | 8.18 | 9.0 |
| 6.6 | 3.48 | 3.44 | 3.26 | 0.02 | 0.02 | -0.05 | 0.43 | 0.61 | 0.54 | 0.06 | 0.07 | 0.00 | 1.848 | 0.143 | 9.55 | 9.1 |
| 6.7 | 3.56 | 3.45 | 3.26 | 0.03 | -0.01 | -0.04 | 0.52 | 0.52 | 0.52 | 0.01 | 0.04 | -0.01 | 1.855 | 0.140 | 9.53 | 9.2 |
| 6.8 | 3.61 | 3.62 | 3.27 | 0.11 | 0.02 | -0.05 | 0.63 | 0.57 | 0.59 | 0.05 | 0.00 | -0.03 | 1.877 | 0.159 | 10.94 | 9.6 |
| 6.9 | 3.57 | 3.68 | 3.25 | 0.05 | 0.04 | -0.01 | 0.72 | 0.73 | 0.58 | 0.10 | 0.02 | -0.04 | 1.879 | 0.180 | 12.59 | 9.7 |
| 7.0 | 3.61 | 3.61 | 3.30 | 0.10 | 0.05 | 0.00 | 0.70 | 0.82 | 0.58 | 0.05 | 0.01 | -0.04 | 1.882 | 0.186 | 13.18 | 9.7 |
| 7.1 | 3.73 | 3.70 | 3.33 | 0.18 | 0.06 | 0.03 | 0.82 | 0.80 | 0.61 | 0.17 | 0.05 | -0.03 | 1.904 | 0.196 | 14.07 | 10.1 |
| 7.2 | 3.75 | 3.84 | 3.39 | 0.11 | 0.04 | 0.05 | 0.93 | 0.97 | 0.63 | 0.29 | 0.06 | -0.01 | 1.926 | 0.219 | 15.97 | 10.5 |
| 7.3 | 3.79 | 3.84 | 3.47 | 0.01 | 0.03 | 0.08 | 1.12 | 1.31 | 0.69 | 0.41 | 0.11 | 0.06 | 1.942 | 0.268 | 19.85 | 11.1 |
| 7.4 | 3.62 | 3.45 | 3.49 | -0.28 | -0.08 | 0.01 | 1.29 | 1.51 | 0.76 | 0.43 | 0.13 | 0.15 | 1.902 | 0.312 | 23.41 | 11.0 |
| 7.5 | 3.48 | 3.23 | 3.58 | -0.41 | -0.16 | -0.09 | 1.21 | 1.21 | 0.81 | 0.15 | -0.01 | 0.14 | 1.875 | 0.287 | 21.84 | 10.3 |
| 7.6 | 3.56 | 3.41 | 3.66 | -0.31 | -0.04 | -0.15 | 1.13 | 1.05 | 0.97 | 0.02 | -0.15 | 0.07 | 1.903 | 0.276 | 21.26 | 10.5 |
| 7.7 | 3.69 | 3.56 | 3.66 | -0.26 | 0.09 | -0.16 | 1.21 | 1.07 | 1.12 | -0.01 | -0.07 | 0.01 | 1.929 | 0.294 | 22.91 | 11.0 |
| 7.8 | 3.74 | 3.75 | 3.62 | -0.25 | 0.03 | -0.14 | 1.35 | 1.19 | 1.26 | -0.04 | 0.00 | -0.03 | 1.951 | 0.325 | 25.67 | 11.5 |
| 7.9 | 3.75 | 3.81 | 3.54 | -0.25 | 0.04 | -0.16 | 1.44 | 1.40 | 1.37 | -0.11 | -0.09 | -0.03 | 1.957 | 0.359 | 28.71 | 11.8 |
| 8.0 | 3.84 | 3.87 | 3.45 | -0.14 | 0.18 | -0.19 | 1.66 | 1.64 | 1.44 | -0.21 | -0.06 | -0.12 | 1.970 | 0.400 | 32.44 | 12.2 |
| 8.1 | 3.66 | 3.64 | 3.37 | 0.02 | 0.17 | -0.08 | 1.93 | 1.89 | 1.42 | -0.10 | 0.09 | -0.22 | 1.939 | 0.450 | 36.98 | 12.3 |
| 8.2 | 3.42 | 3.52 | 3.39 | -0.04 | 0.09 | 0.04 | 1.89 | 1.75 | 1.37 | 0.03 | 0.10 | -0.16 | 1.907 | 0.438 | 36.39 | 11.8 |
| 8.3 | 3.52 | 3.79 | 3.54 | -0.12 | 0.07 | 0.03 | 1.77 | 1.81 | 1.35 | 0.07 | 0.13 | -0.07 | 1.948 | 0.422 | 35.48 | 12.2 |
| 8.4 | 3.70 | 3.87 | 3.75 | -0.29 | -0.04 | 0.03 | 2.00 | 2.28 | 1.55 | 0.10 | 0.15 | -0.06 | 2.002 | 0.485 | 41.32 | 13.5 |
| 8.5 | 3.59 | 3.58 | 3.75 | -0.47 | -0.08 | 0.00 | 2.44 | 2.75 | 1.79 | -0.18 | -0.02 | 0.09 | 1.995 | 0.583 | 50.22 | 14.4 |
| 8.6 | 3.02 | 2.98 | 4.11 | -0.21 | 0.16 | -0.37 | 2.63 | 2.89 | 1.98 | -0.42 | -0.07 | 0.08 | 1.945 | 0.643 | 56.02 | 14.7 |
| 8.7 | 2.76 | 2.64 | 4.02 | -0.09 | 0.20 | -0.43 | 2.24 | 2.67 | 3.45 | -0.35 | 0.30 | -0.57 | 1.915 | 0.728 | 64.16 | 14.9 |
| 8.8 | 2.91 | 2.45 | 1.96 | 0.01 | -0.24 | 0.33 | 2.10 | 2.50 | 3.50 | -0.39 | 0.28 | -0.62 | 1.743 | 0.774 | 69.08 | 14.7 |
| 8.9 | 2.93 | 2.35 | 1.80 | 0.15 | -0.20 | 0.37 | 2.24 | 2.33 | 2.08 | -0.36 | -0.04 | -0.15 | 1.673 | 0.662 | 59.69 | 12.1 |
| 9.0 | 2.78 | 2.34 | 2.27 | 0.26 | -0.07 | 0.26 | 2.26 | 2.16 | 1.82 | -0.20 | -0.04 | -0.08 | 1.686 | 0.616 | 56.22 | 11.3 |
| 9.1 | 2.74 | 2.37 | 2.44 | 0.19 | -0.07 | 0.24 | 2.19 | 2.15 | 1.83 | -0.07 | -0.06 | -0.02 | 1.699 | 0.605 | 55.80 | 11.2 |
| 9.2 | 2.77 | 2.27 | 2.50 | 0.13 | -0.01 | 0.20 | 2.22 | 2.09 | 1.92 | -0.05 | -0.09 | 0.02 | 1.699 | 0.612 | 57.04 | 11.3 |
| 9.3 | 2.71 | 2.29 | 2.39 | 0.10 | 0.05 | 0.16 | 2.29 | 1.96 | 1.95 | -0.05 | -0.05 | 0.02 | 1.685 | 0.613 | 57.80 | 11.1 |
| 9.4 | 2.64 | 2.35 | 2.38 | 0.08 | 0.04 | 0.18 | 2.34 | 1.95 | 1.85 | -0.05 | -0.03 | 0.03 | 1.681 | 0.608 | 57.96 | 11.0 |
| 9.5 | 2.49 | 2.35 | 2.44 | 0.09 | 0.07 | 0.15 | 2.32 | 1.95 | 1.85 | -0.07 | -0.03 | 0.10 | 1.673 | 0.609 | 58.65 | 11.0 |
| 9.6 | 2.49 | 2.39 | 2.44 | 0.09 | 0.10 | 0.10 | 2.23 | 1.97 | 1.88 | -0.04 | 0.00 | 0.10 | 1.675 | 0.605 | 58.90 | 10.9 |
| 9.7 | 2.48 | 2.34 | 2.43 | 0.09 | 0.12 | 0.10 | 2.26 | 2.03 | 1.92 | -0.03 | 0.07 | 0.12 | 1.673 | 0.618 | 60.76 | 11.1 |
| 9.8 | 2.47 | 2.29 | 2.39 | 0.06 | 0.08 | 0.01 | 2.25 | 2.00 | 1.95 | -0.03 | 0.10 | 0.14 | 1.664 | 0.621 | 61.66 | 11.0 |
| 9.9 | 2.50 | 2.29 | 2.34 | 0.08 | 0.06 | -0.03 | 2.31 | 1.98 | 1.92 | -0.07 | 0.14 | 0.07 | 1.663 | 0.623 | 62.48 | 11.1 |
| 10.0 | 2.43 | 2.30 | 2.40 | 0.11 | -0.02 | -0.01 | 2.44 | 1.99 | 1.90 | -0.04 | 0.18 | 0.05 | 1.667 | 0.633 | 64.14 | 11.3 |
| 10.1 | 2.27 | 2.29 | 2.43 | 0.10 | -0.09 | -0.02 | 2.48 | 2.03 | 2.00 | -0.01 | 0.14 | 0.03 | 1.661 | 0.654 | 66.93 | 11.6 |
| 10.2 | 2.14 | 2.26 | 2.39 | 0.07 | -0.13 | 0.00 | 2.40 | 2.03 | 2.12 | 0.01 | 0.07 | 0.03 | 1.645 | 0.664 | 68.67 | 11.6 |
| 10.3 | 2.14 | 2.28 | 2.23 | 0.06 | -0.11 | -0.04 | 2.36 | 2.06 | 2.23 | -0.02 | 0.00 | 0.04 | 1.636 | 0.678 | 70.75 | 11.7 |
| 10.4 | 2.07 | 2.23 | 2.06 | 0.08 | -0.06 | -0.09 | 2.33 | 2.12 | 2.15 | -0.02 | -0.01 | -0.05 | 1.609 | 0.684 | 72.12 | 11.6 |
| 10.5 | 2.13 | 2.20 | 2.06 | 0.08 | -0.06 | 0.00 | 2.28 | 2.16 | 2.04 | 0.00 | -0.02 | -0.12 | 1.606 | 0.672 | 71.53 | 11.3 |
| 10.6 | 2.16 | 2.13 | 2.13 | 0.07 | -0.03 | 0.07 | 2.41 | 2.20 | 2.04 | 0.00 | -0.03 | -0.10 | 1.615 | 0.685 | 73.62 | 11.6 |
| 10.7 | 2.00 | 2.06 | 2.10 | 0.10 | -0.02 | 0.13 | 2.56 | 2.18 | 2.15 | -0.02 | -0.01 | -0.07 | 1.602 | 0.717 | 77.77 | 12.1 |
| 10.8 | 1.74 | 2.07 | 1.98 | 0.12 | -0.03 | 0.16 | 2.49 | 2.16 | 2.18 | 0.05 | -0.02 | -0.01 | 1.568 | 0.725 | 79.41 | 12.0 |
| 10.9 | 1.70 | 2.08 | 1.90 | 0.07 | 0.00 | 0.14 | 2.29 | 2.26 | 2.15 | 0.09 | -0.02 | 0.06 | 1.553 | 0.718 | 79.36 | 11.7 |
| 11.0 | 1.75 | 1.95 | 1.87 | 0.00 | -0.02 | 0.09 | 2.22 | 2.39 | 2.15 | 0.07 | 0.00 | 0.09 | 1.545 | 0.729 | 81.25 | 11.8 |
| 11.1 | 1.77 | 1.73 | 1.78 | -0.02 | -0.02 | 0.03 | 2.24 | 2.34 | 2.14 | 0.02 | -0.03 | 0.08 | 1.518 | 0.737 | 82.90 | 11.8 |
| 11.2 | 1.74 | 1.65 | 1.73 | -0.01 | 0.01 | 0.01 | 2.19 | 2.20 | 2.09 | -0.02 | -0.02 | 0.02 | 1.494 | 0.723 | 82.11 | 11.4 |
| 11.3 | 1.83 | 1.67 | 1.70 | 0.02 | -0.01 | 0.08 | 2.16 | 2.12 | 2.04 | -0.06 | -0.03 | -0.01 | 1.493 | 0.706 | 80.82 | 11.0 |
| 11.4 | 1.89 | 1.69 | 1.70 | 0.07 | 0.02 | 0.14 | 2.27 | 2.12 | 2.03 | -0.06 | -0.06 | 0.05 | 1.505 | 0.711 | 82.15 | 11.2 |
| 11.5 | 1.83 | 1.64 | 1.64 | 0.11 | 0.07 | 0.12 | 2.43 | 2.14 | 2.05 | -0.04 | -0.03 | 0.13 | 1.499 | 0.736 | 85.76 | 11.6 |
| 11.6 | 1.68 | 1.59 | 1.58 | 0.15 | 0.08 | 0.06 | 2.51 | 2.10 | 1.98 | 0.02 | 0.04 | 0.16 | 1.474 | 0.745 | 87.61 | 11.7 |
| 11.7 | 1.51 | 1.54 | 1.64 | 0.10 | 0.02 | 0.00 | 2.55 | 2.08 | 1.96 | 0.09 | 0.06 | 0.15 | 1.459 | 0.753 | 89.25 | 11.7 |
| 12.0 | 1.17 | 1.51 | 1.48 | -0.01 | 0.01 | -0.09 | 2.18 | 1.99 | 1.94 | 0.10 | 0.04 | 0.03 | 1.388 | 0.734 | 89.27 | 11.1 |
| 12.5 | 1.21 | 1.50 | 1.43 | 0.01 | 0.01 | -0.01 | 1.89 | 1.87 | 1.74 | -0.01 | 0.03 | 0.01 | 1.356 | 0.676 | 85.62 | 9.8 |
| 13.0 | 1.30 | 1.53 | 1.46 | 0.06 | -0.03 | -0.08 | 1.72 | 1.83 | 1.65 | -0.04 | -0.01 | -0.01 | 1.357 | 0.640 | 84.30 | 9.0 |
| 13.5 | 1.45 | 1.37 | 1.49 | 0.06 | -0.08 | 0.08 | 1.88 | 2.04 | 1.80 | 0.05 | -0.02 | 0.05 | 1.383 | 0.690 | 94.38 | 10.1 |
| 14.0 | 1.29 | 1.09 | 1.34 | 0.07 | 0.01 | -0.07 | 2.29 | 1.99 | 1.91 | 0.00 | 0.00 | 0.04 | 1.351 | 0.764 | 108.43 | 11.6 |
| 14.5 | 0.84 | 1.00 | 1.09 | 0.02 | 0.03 | -0.08 | 1.91 | 1.83 | 1.76 | 0.06 | 0.02 | -0.06 | 1.235 | 0.742 | 109.05 | 11.0 |
| 15.0 | 0.84 | 0.94 | 1.11 | 0.00 | -0.03 | 0.11 | 1.88 | 1.76 | 1.89 | 0.04 | 0.08 | -0.05 | 1.233 | 0.748 | 113.65 | 11.1 |
| 15.5 | 0.63 | 1.02 | 0.94 | 0.10 | 0.01 | 0.03 | 1.94 | 1.83 | 1.73 | 0.20 | -0.04 | 0.08 | 1.202 | 0.762 | 119.72 | 11.5 |
| 16.0 | 0.51 | 0.63 | 1.10 | -0.11 | -0.03 | -0.21 | 1.75 | 1.92 | 1.90 | 0.07 | 0.01 | 0.09 | 1.173 | 0.792 | 128.49 | 12.7 |
| 16.5 | 0.09 | 0.28 | 0.10 | -0.13 | -0.05 | -0.15 | 1.87 | 1.93 | 1.70 | 0.11 | 0.03 | -0.02 | 0.998 | 0.917 | 153.29 | 17.5 |
| 17.0 | 0.34 | 0.49 | 0.50 | -0.03 | 0.00 | -0.04 | 1.24 | 1.35 | 1.32 | -0.02 | 0.01 | -0.05 | 0.955 | 0.683 | 117.76 | 11.0 |
| 17.5 | 0.41 | 0.57 | 0.53 | -0.05 | 0.00 | 0.00 | 1.23 | 1.36 | 1.28 | 0.01 | 0.03 | -0.01 | 0.971 | 0.663 | 117.64 | 10.2 |
| 18.0 | 0.35 | 0.34 | 0.47 | -0.09 | -0.08 | -0.08 | 1.13 | 1.30 | 1.18 | 0.05 | 0.03 | -0.02 | 0.909 | 0.663 | 120.91 | 11.1 |
| 18.5 | 0.36 | 0.41 | 0.50 | -0.10 | -0.04 | 0.03 | 1.03 | 1.12 | 1.02 | 0.02 | -0.01 | -0.02 | 0.884 | 0.598 | 112.05 | 9.6 |
| 19.0 | 0.43 | 0.42 | 0.53 | -0.08 | 0.01 | -0.02 | 1.01 | 1.14 | 1.05 | -0.05 | -0.04 | -0.02 | 0.900 | 0.591 | 113.76 | 9.1 |
| 19.5 | 0.44 | 0.36 | 0.51 | -0.03 | -0.02 | 0.01 | 0.94 | 1.11 | 0.99 | -0.06 | -0.05 | 0.01 | 0.878 | 0.579 | 114.38 | 9.1 |
| 20.0 | 0.46 | 0.35 | 0.50 | 0.01 | 0.01 | 0.01 | 0.89 | 0.98 | 0.95 | -0.04 | -0.04 | -0.01 | 0.859 | 0.548 | 111.10 | 8.6 |
| 20.5 | 0.43 | 0.31 | 0.46 | -0.03 | 0.03 | -0.01 | 0.87 | 0.90 | 0.88 | -0.03 | 0.01 | -0.03 | 0.826 | 0.532 | 110.62 | 8.7 |
| 21.0 | 0.45 | 0.34 | 0.46 | -0.02 | 0.00 | 0.02 | 0.80 | 0.83 | 0.87 | -0.04 | 0.01 | -0.01 | 0.820 | 0.506 | 107.79 | 8.1 |
| 21.5 | 0.45 | 0.38 | 0.45 | 0.01 | -0.01 | -0.01 | 0.73 | 0.68 | 0.74 | -0.02 | 0.02 | -0.01 | 0.793 | 0.450 | 98.12 | 7.2 |
| 22.0 | 0.50 | 0.42 | 0.50 | 0.02 | -0.01 | 0.00 | 0.67 | 0.64 | 0.67 | 0.01 | -0.02 | 0.01 | 0.801 | 0.411 | 91.70 | 6.2 |
| 22.5 | 0.47 | 0.47 | 0.52 | 0.00 | -0.01 | -0.01 | 0.65 | 0.61 | 0.65 | -0.01 | -0.03 | -0.01 | 0.803 | 0.397 | 90.54 | 5.8 |
| 23.0 | 0.51 | 0.50 | 0.53 | -0.02 | 0.00 | 0.02 | 0.57 | 0.54 | 0.58 | 0.00 | -0.02 | -0.01 | 0.799 | 0.354 | 82.45 | 4.9 |
| 23.5 | 0.55 | 0.56 | 0.58 | -0.01 | 0.01 | 0.01 | 0.57 | 0.53 | 0.55 | -0.01 | 0.00 | 0.00 | 0.821 | 0.334 | 79.62 | 4.2 |
| 24.0 | 0.59 | 0.58 | 0.63 | 0.00 | 0.01 | 0.00 | 0.54 | 0.54 | 0.56 | 0.00 | 0.01 | 0.03 | 0.841 | 0.325 | 79.07 | 3.8 |
| 24.5 | 0.63 | 0.63 | 0.67 | 0.01 | 0.00 | 0.00 | 0.51 | 0.49 | 0.52 | -0.02 | 0.00 | 0.01 | 0.855 | 0.298 | 73.94 | 3.1 |

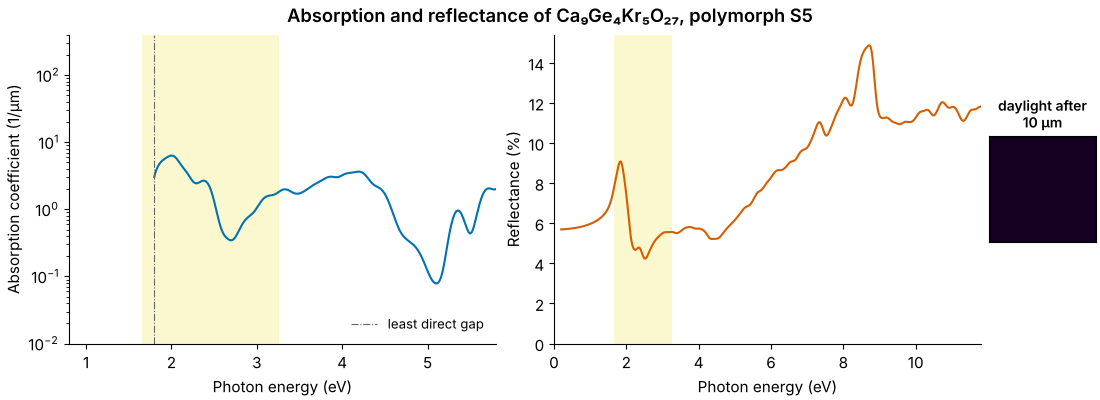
The absorption coefficient of the mean permittivity (left), and the reflectance face on as a mean over polarisations, smoothed by 0.05 eV (middle), moved up by 0.94 eV to HSE06's gap. Yellow marks the visible range. The square is the colour of daylight after 10 µm of the crystal, with no loss to reflection.

Daylight that has passed 10 µm of the crystal has the CIELAB coordinates L* 1, a* 14, b* -17, which is dark violet. With no shift it has L* 1, a* 6, b* 1, which is black. Daylight and the eye are the CIE's standards, D65 and the observer of 1931.

These are the most prominent peaks of the mean ε₂ between bands below 12 eV, after smoothing by 0.1 eV. The shares are those of the transitions within 0.25 eV of each, by the shells on which they start and end.

| Energy (eV) | ε₂ | Largest shares |
| --- | --- | --- |
| 1.98 | 0.87 | O p → O p 93% |
| 4.10 | 0.26 | O p → O p 87% |
| 8.72 | 2.64 | O p → Ca d 38% and O p → O p 36% |

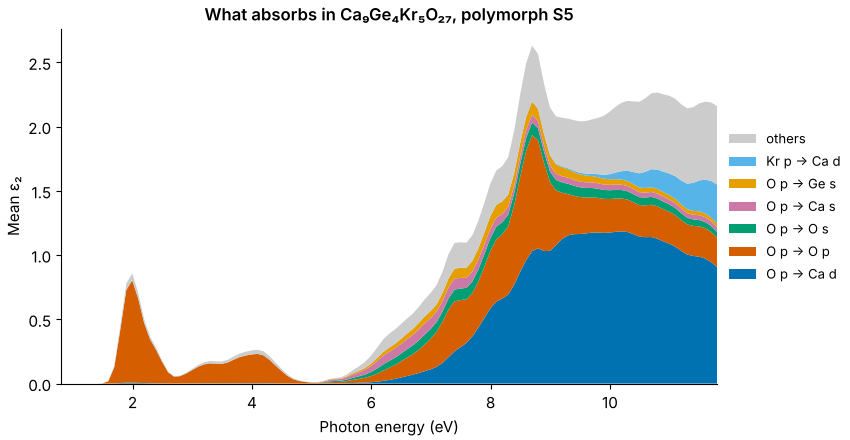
The mean ε₂, moved up by 0.94 eV to HSE06's gap, smoothed by 0.1 eV and split by the shells on which its transitions start and end. The shares are those at the coarser mesh's points, by the states' weights in the atoms' spheres.

#### Energy loss and films

A fast electron loses energy in proportion to −Im(1/ε), which peaks at a plasmon, where ε₁ passes through zero. A peak at which ε₁ stays far from zero comes from transitions between bands, and the main plasmon can lie above the range shown. Local fields, which are left out, move such peaks, and transitions above 30 eV count here only by their static part.

A free-standing film of thickness d passes the share |(1 − r²) e^(iδ) / (1 − r² e^(2iδ))|² of the light, with r = (√ε − 1)/(√ε + 1) and δ = 2π √ε d/λ. The table gives it in %, for the mean permittivity.

| Wavelength (nm) | 50 nm | 200 nm | 1000 nm |
| --- | --- | --- | --- |
| 193 | 65.1 | 19.2 | 0.0 |
| 248 | 82.4 | 81.4 | 71.8 |
| 355 | 74.2 | 66.0 | 16.2 |
| 405 | 76.3 | 63.7 | 23.4 |
| 486 | 85.4 | 79.2 | 45.1 |
| 589 | 69.8 | 36.9 | 0.8 |
| 656 | 61.3 | 31.0 | 0.4 |
| 1064 | 94.2 | 80.8 | 96.7 |
| 1550 | 97.3 | 80.1 | 96.9 |
| 2500 | 98.9 | 87.9 | 85.3 |

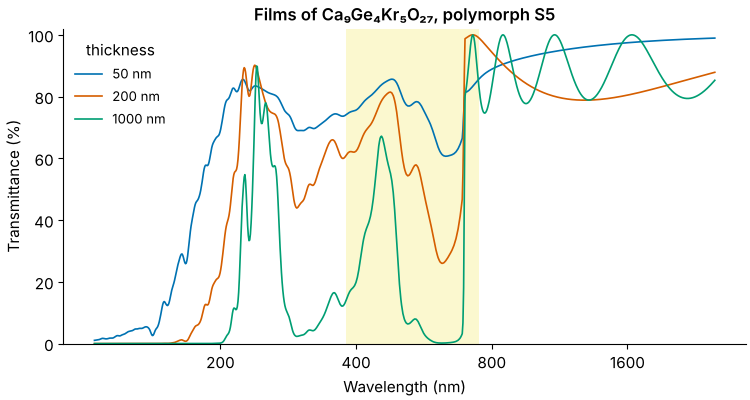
The transmittance of free-standing films of fine grains, with their interference fringes, moved up by 0.94 eV to HSE06's gap. Yellow marks the visible range.

#### Refractive index

Under the gap the principal indices are the roots of the tensor's eigenvalues, and the birefringence is the greatest less the least. The lattice's part, which lowers the index in the infrared, is left out.

| Wavelength (nm) | Least | Middle | Greatest | Mean | Birefringence |
| --- | --- | --- | --- | --- | --- |
| 1064 | 1.573 | 1.652 | 1.742 | 1.656 | 0.168 |
| 1550 | 1.569 | 1.635 | 1.708 | 1.637 | 0.140 |
| 2500 | 1.566 | 1.627 | 1.695 | 1.630 | 0.129 |
| 5000 | 1.565 | 1.624 | 1.690 | 1.626 | 0.124 |

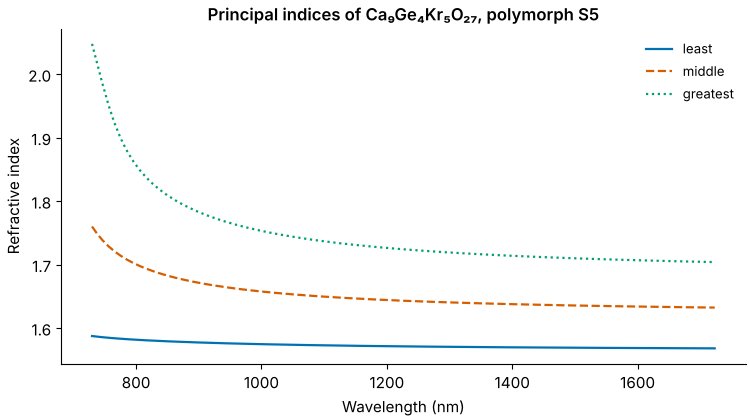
The three principal refractive indices where the crystal doesn't absorb by direct transitions, moved up by 0.94 eV to HSE06's gap. The lattice's part is left out.

Up to 1.35 eV the mean permittivity fits Sellmeier's form n² = 2.4243 + 0.2208 λ²/(λ² − 0.35612), with λ in µm, and misses by 2.4e-04 as a root mean square. From it come the group index, n − λ dn/dλ, and the dispersion of the group velocity, λ³/(2πc²) d²n/dλ². The lattice's part, which turns the dispersion negative in the infrared, is left out.

| Wavelength (nm) | Index | Group index | Dispersion (fs²/mm) |
| --- | --- | --- | --- |
| 1064 | 1.657 | 1.746 | 804 |
| 1550 | 1.638 | 1.666 | 278 |
| 2500 | 1.630 | 1.639 | 124 |

#### As a solar absorber

A film of thickness d with a mirror behind it absorbs the share 1 − exp(−2αd) of each energy in the standard spectrum AM1.5G (ASTM G173, 1000 W/m²), which gives its short-circuit current J. Its dark current is taken as the emission of a perfect absorber with its gap of 1.6792 eV, without spin–orbit coupling, at 300 K: J₀ = 2πq (kT)³ (x² + 2x + 2) exp(−x)/(h³c²) = 7.35e-23 mA/cm², with q the electron's charge and x the gap over kT. So a weak edge lowers the current, and isn't allowed to raise the open-circuit voltage, V = kT ln(J/J₀ + 1)/q. The efficiency is the greatest power on the diode's curve, J × V × the fill factor, over the sunlight's. All the sunlight above the gap would give 23.1 mA/cm² and 29.3%, which is Shockley and Queisser's limit. Defects, reflection and transport are left out.

| Thickness (nm) | J (mA/cm²) | Share of the light above the gap (%) | V (V) | Fill factor | Efficiency (%) |
| --- | --- | --- | --- | --- | --- |
| 50 | 5.10 | 22 | 1.360 | 0.907 | 6.3 |
| 100 | 8.47 | 37 | 1.373 | 0.908 | 10.6 |
| 200 | 12.39 | 54 | 1.383 | 0.908 | 15.5 |
| 500 | 16.41 | 71 | 1.390 | 0.909 | 20.7 |
| 1000 | 18.13 | 79 | 1.392 | 0.909 | 22.9 |
| 2000 | 19.13 | 83 | 1.394 | 0.909 | 24.2 |
| 5000 | 19.65 | 85 | 1.395 | 0.909 | 24.9 |

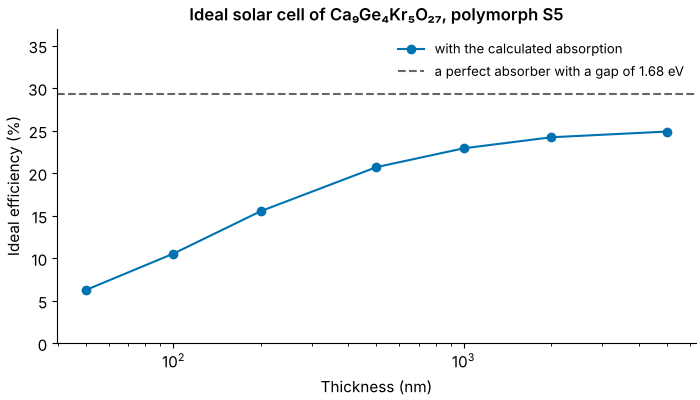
An ideal solar cell's efficiency against the film's thickness, with two passes of the light and a perfect absorber's dark current.

#### Error bars

Each value was found again from the coarser mesh's spectrum, and with the gap raised by its own error bar. Its error bar is the root of the sum of the two changes' squares. That covers the sampling of the Brillouin zone alone, and not along a₃, where both meshes have the same count. The last column has each value with r²SCAN+rVV10's own gap, and so shows how much it hangs on the functional. Neither covers excitons, local fields or the lattice's motion.

|  | Finer mesh | Coarser mesh | Gap raised by its error bar | ± | With no shift |
| --- | --- | --- | --- | --- | --- |
| Mean electronic permittivity after the shift | 2.645 | 2.645 | 2.645 | 0.000 | 2.923 |
| Least principal permittivity | 2.449 | 2.449 | 2.449 | 0.000 | 2.594 |
| Greatest principal permittivity | 2.850 | 2.849 | 2.850 | 0.000 | 3.272 |
| Mean index at 1064 nm | 1.6557 | 1.6557 | 1.6556 | 0.0001 | – |
| Birefringence at 1064 nm without local fields | 0.1684 | 0.1680 | 0.1683 | 0.0004 | – |
| Energy at which absorption first reaches 1 per µm (eV) | 1.799 | 1.799 | 1.799 | 0.000 | 0.854 |
| Absorption 0.5 eV above the least direct gap (1/µm) | 2.44 | 2.07 | 2.44 | 0.37 | 1.40 |
| Absorption 1 eV above the least direct gap (1/µm) | 0.51 | 0.52 | 0.51 | 0.02 | 0.33 |
| Ideal solar efficiency of a 500 nm film (%) | 20.72 | 20.72 | 20.67 | 0.05 | 14.54 |
| Ideal solar efficiency of a 2 µm film (%) | 24.23 | 24.27 | 24.17 | 0.07 | 20.22 |
| Solar limit of a perfect absorber with the same gap (%) | 29.35 | 29.35 | 29.34 | 0.01 | 24.66 |
| Reflectance at 589 nm (%) | 5.34 | 5.48 | 5.35 | 0.14 | 6.01 |

The error bar of HSE06's gaps is the 0.0005 eV between its two meshes, and covers the mesh alone.

#### Limits

The least gap is 0.12 eV under the least direct one, and absorption between the two, which needs a phonon, a turned spin or both, is left out.

HSE06's own direct gap is as low as 1.68 eV at its few points, so the single shift's 1.80 eV is too high.

The shift rests on HSE06. Another hybrid can give another gap, which the error bars don't cover.

Local fields differ between the axes, so they can change the birefringence by far more than its error bar here. A self-consistent response to a field includes them, and this spectrum doesn't.

Gaussians at a few k-points give the absorption just above the edge as separate bumps, and what they spill under the least direct gap is cut from ε₂ but kept in ε₁. So the onset and any thin film's efficiency are rough.

Transitions within an open shell (d–d or f–f), which are weak but can set a crystal's colour, aren't described by independent electrons. Nor are the multiplets and the pull of a hole left in such a shell, so an edge that starts on one is rough.

The shift is matched to the least gap, whose edges have opposite spins in r²SCAN, but light keeps an electron's spin. HSE06's own least direct gap within one spin is 1.68 eV at its few points, against 1.80 eV after that shift. The spectrum therefore probably starts too high, and the values with the shift matched to 1.68 eV are the likelier for the onset, colour and any solar efficiency. These are HSE06's levels at that gap.

```
 spin component 1
 k-point     5 :       0.5000    0.3333    0.0000
  band No.  band energies     occupation
    172       0.0661      1.00000
    173       1.2734      1.00000
    174       2.9526      0.00000
    175       3.2588      0.00000
```

That gap is 2.9526 − 1.2734 = 1.679 eV, so the shift that matches it is 1.679 − 0.854 = 0.82 eV. The same spectrum was read again with that shift. The other tables and the pictures keep the first one.

| Quantity | Matched to the least gap | Matched to the least direct gap |
| --- | --- | --- |
| Shift (eV) | 0.94 | 0.82 |
| Least direct gap (eV) | 1.80 | 1.68 |
| Energy at which absorption first reaches 1 per µm (eV) | 1.80 | 1.68 |
| Mean permittivity | 2.64 | 2.67 |
| Mean index at 1064 nm | 1.656 | 1.671 |
| Ideal solar efficiency of a 500 nm film (%) | 20.7 | 23.9 |
| Ideal solar efficiency of a 2 µm film (%) | 24.2 | 28.4 |
| Colour of daylight after 10 µm (CIELAB) | L* 1, a* 14, b* −17 | L* 2, a* −3, b* −10 |



Further known sources of error: the limited number of empty bands.

## Thermoelectric transport in Ca9Ge4Kr5O27 (S5)

The bands are VASP's, in r²SCAN, with a Hubbard U where the polymorph has one.

The values are those of state S5, which stands for the polymorph. The bands, and any rates of scattering, are those of the calculation of the carriers.

### From the bands alone

The Seebeck coefficient S is the mean entropy that a carrier takes with it, over its charge. It depends on how the time between collisions changes with energy, and not on its size, so with few carriers, all of one kind, the bands nearly settle it. Rigid bands are filled to each doping. Two simple models show how much it hangs on the scattering: one time for all carriers, and a rate in proportion to the density of states, as sound waves give. σ/τ is the conductivity for each second of that one time. A mean S is tr(σS)/tr σ, in which each direction counts by its conductivity, so off-diagonal terms can put it outside the three entries shown. The second model's rate can turn the sign of S, which is that model's doing and no prediction. Where heat excites about as many carriers as the doping gives, electrons and holes cancel in S, which then hangs on the gap and on the ratio of their times.

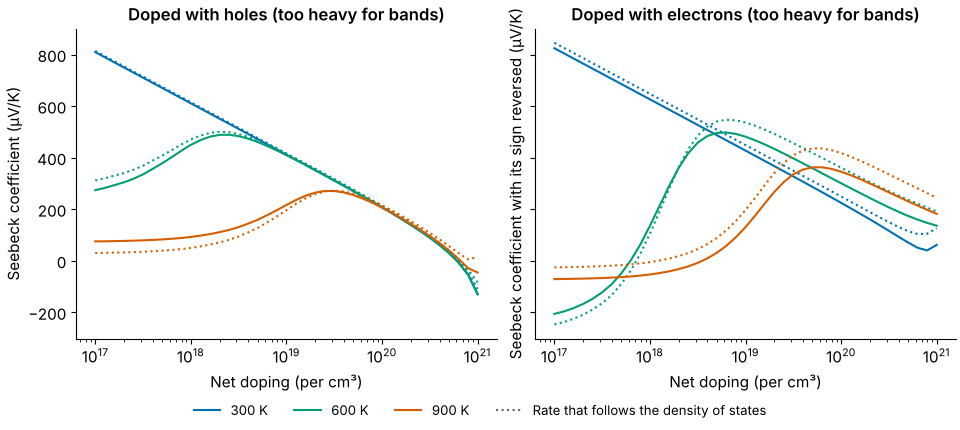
The Seebeck coefficient of Ca9Ge4Kr5O27 (S5) from its bands alone, for grains side by side. Solid lines give every carrier the same time between collisions, and dotted ones a rate of scattering in proportion to the density of states. Where the carriers are too heavy for bands, the values are only formal.

With holes, which are too heavy for band transport, so that these are formal values, BoltzTraP2's sums give the following, with S in μV/K:

| T (K) | Net doping per cm³ | Fermi level into the band (eV) | S xx | S yy | S zz | Mean S | Mean S in the second model | σ/τ (S/(m s)) |
| --- | --- | --- | --- | --- | --- | --- | --- | --- |
| 300 | 10¹⁷ | −0.225 | +809 | +862 | +804 | +809 | +813 | 3.49×10¹³ |
| 300 | 3×10¹⁷ | −0.197 | +714 | +767 | +709 | +715 | +719 | 1.05×10¹⁴ |
| 300 | 10¹⁸ | −0.165 | +610 | +663 | +605 | +611 | +615 | 3.49×10¹⁴ |
| 300 | 3×10¹⁸ | −0.137 | +516 | +569 | +511 | +516 | +520 | 1.05×10¹⁵ |
| 300 | 10¹⁹ | −0.106 | +411 | +464 | +407 | +412 | +416 | 3.47×10¹⁵ |
| 300 | 3×10¹⁹ | −0.077 | +315 | +368 | +311 | +316 | +320 | 1.02×10¹⁶ |
| 300 | 10²⁰ | −0.044 | +206 | +260 | +204 | +207 | +211 | 3.23×10¹⁶ |
| 300 | 3×10²⁰ | −0.009 | +95 | +148 | +97 | +95 | +100 | 8.04×10¹⁶ |
| 300 | 10²¹ | +0.064 | −131 | −85 | −117 | −130 | −109 | 6.31×10¹⁶ |
| 600 | 10¹⁷ | −0.362 | +301 | −552 | −259 | +274 | +312 | 1.87×10¹⁴ |
| 600 | 3×10¹⁷ | −0.355 | +354 | −486 | −186 | +331 | +365 | 2.02×10¹⁴ |
| 600 | 10¹⁸ | −0.331 | +461 | −206 | +70 | +450 | +471 | 2.77×10¹⁴ |
| 600 | 3×10¹⁸ | −0.288 | +487 | +272 | +373 | +485 | +494 | 5.90×10¹⁴ |
| 600 | 10¹⁹ | −0.227 | +410 | +409 | +398 | +410 | +415 | 1.83×10¹⁵ |
| 600 | 3×10¹⁹ | −0.170 | +316 | +340 | +316 | +316 | +322 | 5.38×10¹⁵ |
| 600 | 10²⁰ | −0.104 | +208 | +235 | +209 | +208 | +213 | 1.69×10¹⁶ |
| 600 | 3×10²⁰ | −0.037 | +96 | +123 | +99 | +96 | +103 | 4.17×10¹⁶ |
| 600 | 10²¹ | +0.101 | −128 | −97 | −121 | −128 | −84 | 3.35×10¹⁶ |
| 900 | 10¹⁷ | −0.357 | +125 | −579 | −213 | +75 | +30 | 1.76×10¹⁵ |
| 900 | 3×10¹⁷ | −0.356 | +129 | −577 | −210 | +79 | +34 | 1.77×10¹⁵ |
| 900 | 10¹⁸ | −0.353 | +141 | −573 | −198 | +92 | +50 | 1.79×10¹⁵ |
| 900 | 3×10¹⁸ | −0.345 | +171 | −557 | −163 | +128 | +91 | 1.86×10¹⁵ |
| 900 | 10¹⁹ | −0.317 | +244 | −474 | −35 | +216 | +196 | 2.27×10¹⁵ |
| 900 | 3×10¹⁹ | −0.258 | +278 | −150 | +171 | +271 | +272 | 4.10×10¹⁵ |
| 900 | 10²⁰ | −0.166 | +207 | +169 | +199 | +206 | +215 | 1.15×10¹⁶ |
| 900 | 3×10²⁰ | −0.065 | +101 | +144 | +108 | +101 | +114 | 2.82×10¹⁶ |
| 900 | 10²¹ | +0.138 | −51 | +224 | +34 | −46 | +14 | 2.52×10¹⁶ |

With four different tenths of the k-points left out of the fit, the mean S at 300 K and 10¹⁹ holes per cm³ is +411.7, +411.7, +411.7 and +411.7.

With electrons, which are too heavy for band transport, so that these are formal values, BoltzTraP2's sums give the following, with S in μV/K:

| T (K) | Net doping per cm³ | Fermi level into the band (eV) | S xx | S yy | S zz | Mean S | Mean S in the second model | σ/τ (S/(m s)) |
| --- | --- | --- | --- | --- | --- | --- | --- | --- |
| 300 | 10¹⁷ | −0.231 | −823 | −857 | −815 | −824 | −846 | 1.21×10¹³ |
| 300 | 3×10¹⁷ | −0.203 | −729 | −762 | −721 | −730 | −751 | 3.64×10¹³ |
| 300 | 10¹⁸ | −0.171 | −625 | −658 | −617 | −626 | −647 | 1.21×10¹⁴ |
| 300 | 3×10¹⁸ | −0.143 | −530 | −564 | −522 | −531 | −553 | 3.64×10¹⁴ |
| 300 | 10¹⁹ | −0.112 | −426 | −460 | −418 | −427 | −449 | 1.21×10¹⁵ |
| 300 | 3×10¹⁹ | −0.083 | −330 | −366 | −322 | −332 | −354 | 3.56×10¹⁵ |
| 300 | 10²⁰ | −0.050 | −223 | −264 | −215 | −225 | −249 | 1.12×10¹⁶ |
| 300 | 3×10²⁰ | −0.016 | −119 | −180 | −108 | −121 | −154 | 2.83×10¹⁶ |
| 300 | 10²¹ | +0.048 | −50 | −190 | +12 | −61 | −126 | 4.36×10¹⁶ |
| 600 | 10¹⁷ | −0.375 | +237 | −608 | −324 | +206 | +247 | 1.76×10¹⁴ |
| 600 | 3×10¹⁷ | −0.368 | +163 | −652 | −380 | +129 | +171 | 1.70×10¹⁴ |
| 600 | 10¹⁸ | −0.345 | −97 | −729 | −493 | −136 | −105 | 1.69×10¹⁴ |
| 600 | 3×10¹⁸ | −0.301 | −424 | −730 | −526 | −450 | −475 | 2.68×10¹⁴ |
| 600 | 10¹⁹ | −0.241 | −465 | −647 | −450 | −481 | −536 | 7.69×10¹⁴ |
| 600 | 3×10¹⁹ | −0.184 | −386 | −555 | −358 | −401 | −460 | 2.26×10¹⁵ |
| 600 | 10²⁰ | −0.119 | −284 | −454 | −253 | −301 | −361 | 7.30×10¹⁵ |
| 600 | 3×10²⁰ | −0.055 | −192 | −367 | −155 | −211 | −274 | 2.03×10¹⁶ |
| 600 | 10²¹ | +0.041 | −107 | −271 | −55 | −136 | −191 | 5.84×10¹⁶ |
| 900 | 10¹⁷ | −0.387 | +122 | −580 | −216 | +71 | +26 | 1.76×10¹⁵ |
| 900 | 3×10¹⁷ | −0.386 | +119 | −581 | −219 | +67 | +21 | 1.75×10¹⁵ |
| 900 | 10¹⁸ | −0.383 | +106 | −584 | −230 | +53 | +5 | 1.73×10¹⁵ |
| 900 | 3×10¹⁸ | −0.375 | +68 | −593 | −257 | +12 | −41 | 1.70×10¹⁵ |
| 900 | 10¹⁹ | −0.347 | −68 | −601 | −321 | −130 | −197 | 1.72×10¹⁵ |
| 900 | 3×10¹⁹ | −0.289 | −282 | −568 | −347 | −329 | −403 | 2.51×10¹⁵ |
| 900 | 10²⁰ | −0.199 | −314 | −479 | −276 | −346 | −418 | 6.81×10¹⁵ |
| 900 | 3×10²⁰ | −0.106 | −239 | −384 | −184 | −269 | −339 | 1.95×10¹⁶ |
| 900 | 10²¹ | +0.018 | −149 | −267 | −77 | −182 | −244 | 6.23×10¹⁶ |

With four different tenths of the k-points left out of the fit, the mean S at 300 K and 10¹⁹ electrons per cm³ is −427.2, −427.2, −427.2 and −427.2.

### Limits

The error bar on a Seebeck coefficient from the bands alone is its largest change when a tenth of the k-points is left out of the fit. That covers the sampling alone, and not the functional or the model. No Hubbard term is added. The moments were started parallel, which needn't be the lowest order, with a net 8 μB. The cell ended with 6.0 μB, so some have changed size or turned. That state is kept at every temperature. That parts the two spins' edges by 665 meV for holes and 108 meV for electrons. Once heat disorders the moments both spins would count alike, which can double a band's effective density of states and add up to (k/e) ln 2 to the size of its Seebeck coefficient. Any open shell's filling is the one in which the run settled, and wasn't compared with others. No power factor is given. Moments that heat has disordered would scatter the carriers and change their bands, which this calculation leaves out. The holes are so heavy that they may hop, and the Seebeck coefficient of a band then doesn't apply. The electrons are so heavy that they may hop, and the Seebeck coefficient of a band then doesn't apply. The bands are taken as rigid, and as they are at 0 K. Whether the crystal can be doped so far, or survives these temperatures, isn't decided here.
